# Simulated properties of Mn5Co3F26, polymorph S61

The nominal charges in Mn5Co3F26 are Mn +4, Co +2 and F -1. A structure search gave the polymorphs and their orderings their names. “The learned potential” is the interatomic potential of that search. Our DFT code, like VASP, is a plane-wave DFT code. r²SCAN+EpsX is a hybrid whose share of exact exchange is set by the crystal's calculated ε∞. These logs supplement a report on the compound, whose other calculations supply the inputs that aren't derived here.

## Magnetism of Mn5Co3F26, polymorph S61

These runs look for the magnetic ground state. They fix a Hubbard U, try several fillings of the open shells, and go on to compare spin orders where there are any to compare.

Starting structure, polymorph S61, as r²SCAN+rVV10 relaxed it
atoms  volume (Å³ an atom)
34     11.879

Our DFT code, linear response in r²SCAN+U, polymorph S61, in a first state, with U in = Co 4.0 eV, Mn 4.0 eV, cell repeated 2×1×1
Crystal: 68 atoms, lattice volume = 807.762 Å³
Mn (atom 26 and its equivalents): n₀ = 4.6825, χ₀ = -0.2845 eV⁻¹, χ = -0.1079 eV⁻¹, U = 5.738 eV
Mn (atom 27 and its equivalents): n₀ = 4.7143, χ₀ = -0.2821 eV⁻¹, χ = -0.1091 eV⁻¹, U = 5.620 eV
Mn (atom 28 and its equivalents): n₀ = 4.7229, χ₀ = -0.2835 eV⁻¹, χ = -0.1088 eV⁻¹, U = 5.662 eV
Mn (atom 29 and its equivalents): n₀ = 4.7793, χ₀ = -0.1573 eV⁻¹, χ = -0.0865 eV⁻¹, U = 5.186 eV
Mn (atom 30 and its equivalents): n₀ = 4.6838, χ₀ = -0.2890 eV⁻¹, χ = -0.1077 eV⁻¹, U = 5.798 eV
Co (atom 31 and its equivalents): n₀ = 7.1055, χ₀ = -0.0747 eV⁻¹, χ = -0.0486 eV⁻¹, U = 6.778 eV
Co (atom 32 and its equivalents): n₀ = 6.6325, χ₀ = -0.2224 eV⁻¹, χ = -0.1022 eV⁻¹, U = 5.115 eV
Co (atom 33 and its equivalents): n₀ = 7.1057, χ₀ = -0.0682 eV⁻¹, χ = -0.0462 eV⁻¹, U = 6.643 eV

Our DFT code, linear response in r²SCAN+U, polymorph S61, in the lowest state of an earlier search, with U in = Co 6.18 eV, Mn 5.6 eV, cell repeated 2×1×1
Crystal: 68 atoms, lattice volume = 807.762 Å³
Mn (atom 26 and its equivalents): n₀ = 4.6476, χ₀ = -0.2634 eV⁻¹, χ = -0.1045 eV⁻¹, U = 5.762 eV
Mn (atom 27 and its equivalents): n₀ = 4.6783, χ₀ = -0.2649 eV⁻¹, χ = -0.1056 eV⁻¹, U = 5.695 eV
Mn (atom 28 and its equivalents): n₀ = 4.6881, χ₀ = -0.2657 eV⁻¹, χ = -0.1052 eV⁻¹, U = 5.739 eV
Mn (atom 29 and its equivalents): n₀ = 4.7455, χ₀ = -0.1394 eV⁻¹, χ = -0.0816 eV⁻¹, U = 5.068 eV
Mn (atom 30 and its equivalents): n₀ = 4.6487, χ₀ = -0.2684 eV⁻¹, χ = -0.1044 eV⁻¹, U = 5.838 eV
Co (atom 31 and its equivalents): n₀ = 7.1018, χ₀ = -0.0419 eV⁻¹, χ = -0.0333 eV⁻¹, U = 6.010 eV
Co (atom 32 and its equivalents): n₀ = 6.5556, χ₀ = -0.1548 eV⁻¹, χ = -0.0892 eV⁻¹, U = 4.738 eV
Co (atom 33 and its equivalents): n₀ = 7.1011, χ₀ = -0.0395 eV⁻¹, χ = -0.0319 eV⁻¹, U = 5.850 eV

Our DFT code, linear response in r²SCAN+U, polymorph S61, in the lowest state of the search below, with U in = Co 5.53 eV, Mn 5.62 eV, cell repeated 2×1×1
Crystal: 68 atoms, lattice volume = 807.762 Å³
Mn (atom 26 and its equivalents): n₀ = 4.6485, χ₀ = -0.2658 eV⁻¹, χ = -0.1044 eV⁻¹, U = 5.802 eV
Mn (atom 27 and its equivalents): n₀ = 4.6780, χ₀ = -0.2647 eV⁻¹, χ = -0.1056 eV⁻¹, U = 5.696 eV
Mn (atom 28 and its equivalents): n₀ = 4.6880, χ₀ = -0.2657 eV⁻¹, χ = -0.1052 eV⁻¹, U = 5.741 eV
Mn (atom 29 and its equivalents): n₀ = 4.7457, χ₀ = -0.1395 eV⁻¹, χ = -0.0816 eV⁻¹, U = 5.073 eV
Mn (atom 30 and its equivalents): n₀ = 4.6499, χ₀ = -0.2691 eV⁻¹, χ = -0.1042 eV⁻¹, U = 5.856 eV
Co (atom 31 and its equivalents): n₀ = 7.1032, χ₀ = -0.0482 eV⁻¹, χ = -0.0368 eV⁻¹, U = 6.267 eV
Co (atom 32 and its equivalents): n₀ = 6.5757, χ₀ = -0.1664 eV⁻¹, χ = -0.0920 eV⁻¹, U = 4.827 eV
Co (atom 33 and its equivalents): n₀ = 7.1027, χ₀ = -0.0451 eV⁻¹, χ = -0.0352 eV⁻¹, U = 6.100 eV

U by element, polymorph S61. The U used comes from the state before the last search, as the mean over that element's sites, and the last column is how far it moves when recalculated in that search's lowest state
element  U used (eV)  from             change (eV)
Co       5.53         linear response  0.2
Mn       5.62         linear response  0.01

Occupation-matrix control in r²SCAN+U, polymorph S61, Mn with 3 electrons on four of the cell's five Mn ions, over which the whole cell's energy is shared, while the others start as they last ended: 12 of 12 starts converged, and the lowest 10 end within 1 meV an ion of each other
above lowest (eV an ion)  gap (eV)  moments (μB)
0.0000                    1.69      F |m| 0.01 to 0.15 Mn |m| 2.56 to 3.33 Co |m| 2.60 to 3.21

Occupation-matrix control in r²SCAN+U, polymorph S61, Mn with 4 electrons on one of the cell's five Mn ions, over which the whole cell's energy is shared, while the others start as they last ended: 9 of 9 starts converged (the shell has 5 high-spin fillings), and the lowest 9 are listed
start                     above lowest (eV an ion)  gap (eV)  moments (μB)
↑ z2 xz yz xy, ↓ none     0.0000                    1.70      F |m| 0.01 to 0.15 Mn |m| 2.56 to 3.33 Co |m| 2.60 to 3.21
↑ xz yz x2-y2 xy, ↓ none  0.0000                    1.70      F |m| 0.01 to 0.15 Mn |m| 2.56 to 3.33 Co |m| 2.60 to 3.21
↑ z2 xz x2-y2 xy, ↓ none  0.0000                    1.70      F |m| 0.01 to 0.15 Mn |m| 2.56 to 3.33 Co |m| 2.60 to 3.21
↑ z2 yz x2-y2 xy, ↓ none  0.0000                    1.70      F |m| 0.01 to 0.15 Mn |m| 2.56 to 3.33 Co |m| 2.60 to 3.21
↑ xz yz xy, ↓ xz          1.2910                    1.68      F |m| 0.01 to 0.15 Mn |m| 1.67 to 2.80 Co |m| 2.59 to 3.22
↑ xz xy, ↓ xz xy          1.7038                    1.68      F |m| 0.01 to 0.15 Mn |m| 0.01 to 2.80 Co |m| 2.59 to 3.21
↑ xz yz, ↓ xz yz          1.7078                    1.68      F |m| 0.01 to 0.15 Mn |m| 0.01 to 2.80 Co |m| 2.59 to 3.21
↑ xz yz xy, ↓ xy          1.9811                    0.95      F |m| 0.01 to 0.14 Mn |m| 1.69 to 2.80 Co |m| 2.59 to 3.22
↑ z2 xz yz x2-y2, ↓ none  2.1794                    1.66      F |m| 0.01 to 0.15 Mn |m| 1.71 to 2.84 Co |m| 2.60 to 3.21

Occupation-matrix control in r²SCAN+U, polymorph S61, Co with 7 electrons: 12 of 12 starts converged (the shell has 10 high-spin fillings), and the lowest 10 are listed
start                            above lowest (eV an ion)  gap (eV)  moments (μB)
↑ z2 xz yz x2-y2 xy, ↓ x2-y2 xy  0.0000                    1.69      F |m| 0.01 to 0.15 Mn |m| 2.56 to 3.33 Co |m| 2.60 to 3.21
↑ z2 xz yz x2-y2 xy, ↓ z2 yz     0.0000                    1.70      F |m| 0.01 to 0.15 Mn |m| 2.56 to 3.33 Co |m| 2.60 to 3.21
↑ z2 xz yz x2-y2 xy, ↓ xz x2-y2  0.0031                    1.69      F |m| 0.01 to 0.15 Mn |m| 2.56 to 3.33 Co |m| 2.60 to 3.21
↑ z2 xz yz x2-y2 xy, ↓ z2 xz     0.0073                    1.69      F |m| 0.01 to 0.15 Mn |m| 2.56 to 3.33 Co |m| 2.60 to 3.21
↑ z2 xz yz x2-y2 xy, ↓ yz x2-y2  0.0096                    1.66      F |m| 0.01 to 0.15 Mn |m| 2.56 to 3.33 Co |m| 2.60 to 3.21
↑ z2 xz yz x2-y2 xy, ↓ z2 x2-y2  0.0125                    1.66      F |m| 0.01 to 0.15 Mn |m| 2.56 to 3.33 Co |m| 2.60 to 3.21
↑ z2 xz yz x2-y2 xy, ↓ xz xy     0.3544                    0.60      Mn |m| 2.57 to 3.32 Co |m| 2.18 to 2.56
↑ z2 xz yz x2-y2 xy, ↓ yz xy     0.3595                    0.51      Mn |m| 2.57 to 3.32 Co |m| 2.19 to 2.56
↑ z2 xz yz x2-y2 xy, ↓ xz yz     0.3858                    0.83      F |m| 0.00 to 0.13 Mn |m| 2.56 to 3.33 Co |m| 2.17 to 2.55
↑ z2 xz yz x2-y2 xy, ↓ z2 xy     0.4651                    0.41      F |m| 0.00 to 0.14 Mn |m| 2.56 to 3.33 Co |m| 2.65 to 3.08

U-ramping in r²SCAN+U, polymorph S61
share of U  E (eV)        gap (eV)
0           -55978.61379  0.27
0.1         -55976.46003  0.299
0.2         -55974.35059  0.338
0.4         -55970.29239  0.473
0.6         -55966.41354  0.84
0.8         -55962.7149   1.424
1           -55959.16361  1.696

The routes to the ground state at that U, polymorph S61. Each is named for its start, which the run is free to leave. The fillings tried have the nominal charge's count of electrons, or one within an electron of it. Where none of them beat the state that the search began with, an element's lowest filling is that state's
route                          E (eV)        gap (eV)  moments (μB)
lowest of all                  -55959.16377  1.694     F |m| 0.01 to 0.15 Mn +2.80,+2.56,+2.59,+3.33,+2.83 Co +2.60,+3.21,+2.60
each element's lowest filling  -55959.16376  1.696     F |m| 0.01 to 0.15 Mn +2.80,+2.56,+2.59,+3.33,+2.83 Co +2.60,+3.21,+2.60
Our code's search              -55959.15448  1.69      F |m| 0.01 to 0.15 Mn +2.80,+2.56,+2.59,+3.33,+2.83 Co +2.60,+3.21,+2.60
U-ramping                      -55959.16361  1.696     F |m| 0.01 to 0.15 Mn +2.80,+2.56,+2.58,+3.33,+2.83 Co +2.60,+3.21,+2.60

Unlike fillings after relaxation of the cell and atoms in r²SCAN+U+D4, polymorph S61. The spin orders are calculated on filling 1
state      atoms  volume (Å³ an atom)  space group  E (eV)        gap (eV)  moments (μB)
filling 1  34     12.269               P1           -55961.36145  1.783     F |m| 0.01 to 0.16 Mn +2.78,+2.62,+2.65,+3.42,+2.78 Co +2.66,+3.17,+2.66
filling 2  34     12.272               P1           -55961.3564   1.767     F |m| 0.01 to 0.16 Mn +2.79,+2.63,+2.65,+3.42,+2.78 Co +2.66,+3.17,+2.66
filling 3  34     11.951               P1           -55958.53498  1.568     Mn +2.79,+2.62,+2.64,+3.43,+2.81 Co +0.86,+0.05,+0.86

The same in HSE06+D4, polymorph S61
state      E (eV)        gap (eV)  moments (μB)
filling 1  -55885.00409  2.079     F |m| 0.00 to 0.18 Mn +2.60,+2.44,+2.46,+3.33,+2.59 Co +2.66,+3.16,+2.66
filling 3  -55881.94004  1.744     Mn +2.60,+2.44,+2.45,+3.34,+2.61 Co +0.86,+0.03,+0.86

The primitive cell to which the supercells and wavevectors below refer, and its spins, polymorph S61
a =   5.0514  -0.0029   0.1527  (Å; length 5.054)
b =  -0.0076   5.3478  -0.0055  (Å; length 5.348)
c =   0.1060  -0.4377  15.4450  (Å; length 15.452)
element  fractional position   moment (μB)
Mn       0.5443 0.6616 0.2152  +2.78
Mn       0.8671 0.6856 0.5396  +2.62
Mn       0.3785 0.9933 0.4137  +2.65
Mn       0.5373 0.5887 0.9769  +3.42
Mn       0.5424 0.5225 0.7386  +2.78
Co       0.0391 0.0173 0.7327  +2.66
Co       0.0373 0.0891 0.9760  +3.17
Co       0.0432 0.1587 0.2167  +2.66

Collinear spin orders in r²SCAN+U, polymorph S61: the lowest 14 of 37, each against parallel spins in its own supercell (rows of the matrix on the primitive cell)
supercell    spins             above parallel (meV a primitive cell)  gap (eV)
100/010/001  uuuuuudu          -26.762                                1.77
100/011/002  uuuuuuuuuuuuuudu  -13.392                                1.78
100/010/001  uuuddddu          8.989                                  1.98
100/010/001  uuduuudu          13.573                                 1.93
100/010/001  uuuduudu          16.280                                 1.82
100/011/002  uuduuuuuuduuuuuu  18.681                                 1.92
100/010/001  udduuuuu          29.495                                 2.04
100/010/001  ududuudu          31.291                                 2.12
100/020/001  ddudddduuudddddu  31.422                                 1.93
100/020/001  ududuuduuudduudu  33.807                                 1.95
100/011/002  uuudddudddduudud  45.425                                 2.06
100/011/002  ddududuududddudd  49.893                                 2.10
110/020/001  ddudddduuuduuddu  59.381                                 1.96
101/010/002  dudddduuududuudd  65.693                                 2.17

The order that is called the lowest from here on, polymorph S61
uuuuuudu in 100/010/001

Our DFT code, HSE06, polymorph S61, the lowest order, run in supercell 100/011/002
Crystal: 68 atoms, lattice volume = 834.267 Å³
Magnetization: 36.0000 μB (326.0000 up, 290.0000 down)
Absolute magnetization: 54.0938 μB (∫|ρ↑−ρ↓|, with the PAW one-centre terms)
E sigma→0 (E₀):  -111763.070855 eV

Our DFT code, HSE06, polymorph S61, a rival (uuuuuuuuuuuuuudu in 100/011/002), run in supercell 100/011/002
Crystal: 68 atoms, lattice volume = 834.267 Å³
Magnetization: 44.0000 μB (330.0000 up, 286.0000 down)
Absolute magnetization: 54.3435 μB (∫|ρ↑−ρ↓|, with the PAW one-centre terms)
E sigma→0 (E₀):  -111763.015481 eV

That rival above the lowest order, polymorph S61. It is the closest among the orders that fit one supercell with the lowest, kept their moments before the hybrid and differ from it in the fitted pairs' alignments. The hybrid's difference is rounded to a hundredth of a meV
functional  meV a primitive cell
r²SCAN+U    13.370
HSE06       27.690

Classical Monte Carlo on the fitted couplings, without anisotropy, polymorph S61. Those that aren't determined keep the damped fit's own values. The order parameter m is the root of the spins' share in their strongest wavevector, and the other columns are the largest cell's. χ is from the net moment's mean square with nothing subtracted, so in a cell with a net moment it grows with the cell
T (K)  m, 576 spins  m, 1024 spins  m, 3840 spins  C (k_B a spin)  χ (μB/T a spin)  net moment / saturation  wavevector
20     0.834         0.795          0.775          1.20            120              0.589                    0 0 0
25.1   0.774         0.770          0.753          1.00            88.3             0.565                    0 0 0
33.3   0.744         0.724          0.697          1.44            54.9             0.513                    0 0 0
44.2   0.638         0.619          0.612          1.38            29.7             0.434                    0 0 0
54.7   0.540         0.519          0.503          1.24            15.9             0.353                    0 0 0
72.6   0.282         0.228          0.139          0.90            0.511            0.067                    0 0.1 0
89.8   0.229         0.184          0.104          0.52            0.104            0.033                    0 0.1 0
119    0.213         0.166          0.092          0.40            0.04             0.024                    0 0.1 0
150    0.208         0.161          0.088          0.20            0.0234           0.021                    0.083 0 0.5

Peaks in that Monte Carlo, polymorph S61
spins  peak of m's variance (K)  maximum of smoothed C (K)  its height (k_B a spin)
576    65.75                     63                         1.49
1024   65.17                     63                         1.53
3840   66.14                     63                         1.46
peak of m's variance for 8 sets of couplings drawn from the fit's errors, each cooled through half as many temperatures, 576 spins (K): 66.48, 74.8, 76.82, 59.38, 64.28, 53.13, 61.42, 55.18
their standard deviation (K): 8.55
m at the lowest temperature (2 K), from the smallest cell to the largest: 0.881, 0.875, 0.871
the largest cell's strongest wavevector at the 45 temperatures below the peak: 0 0 0 at 45
its highest m there: 0.871

The lowest order after its own relaxation in r²SCAN+U+D4, polymorph S61
state         atoms  volume (Å³ an atom)  space group  E (eV)        gap (eV)  moments (μB)
lowest order  34     12.223               P1           -55961.39365  1.767     F |m| 0.01 to 0.14 Mn +2.78,+2.62,+2.65,+3.37,+2.77 Co +2.65,-3.17,+2.65



Our DFT code, the lowest of the runs with spin–orbit coupling, polymorph S61. Fully relativistic potentials give this energy a zero of its own.
r²SCAN+U gives a shell that isn't half full too little orbital moment, in an f shell by several times, so its orbital and total moments here are unreliable
Magnetization: |M| = 17.9924 μB,  M = (+17.9924, +0.0002, +0.0014) μB
E sigma→0 (E₀):  -55948.784374 eV
--- Hubbard shell moments (per corrected site; Tr N in electrons; μ in μ_B) ---
  shell 0 (Mn): Tr N=4.6416  μ_S=(+3.1600, -0.0000, -0.0003)  μ_L=(-0.0180, +0.0002, -0.0010)  μ=(+3.1420, +0.0001, -0.0013)
  shell 1 (Mn): Tr N=4.6727  μ_S=(+3.0811, +0.0000, -0.0000)  μ_L=(-0.0177, +0.0023, -0.0018)  μ=(+3.0634, +0.0023, -0.0018)
  shell 2 (Mn): Tr N=4.6814  μ_S=(+3.1131, -0.0000, -0.0000)  μ_L=(-0.0170, -0.0013, +0.0005)  μ=(+3.0960, -0.0013, +0.0005)
  shell 3 (Mn): Tr N=4.7353  μ_S=(+3.8657, +0.0000, +0.0003)  μ_L=(-0.0095, -0.0003, -0.0054)  μ=(+3.8562, -0.0003, -0.0051)
  shell 4 (Mn): Tr N=4.6415  μ_S=(+3.1628, -0.0001, -0.0004)  μ_L=(-0.0184, +0.0004, -0.0012)  μ=(+3.1444, +0.0003, -0.0015)
  (the other shells' lines are left out)

Our DFT code, high-frequency dielectric tensor by linear response in HSE06, polymorph S61, and the hybrid's share of exact exchange
  2.856   -0.005   -0.012
 -0.005    2.870    0.039
 -0.012    0.039    2.925
3 / trace = 3 / 8.652 = 0.347
Our DFT code warned that the k-mesh looks too coarse for this response.

On the structure relaxed in r2SCAN+EpsX+D4, polymorph S61 (34 atoms, P1, 11.927 Å³ an atom). The gaps are between the points of a coarse k-mesh, and so are upper limits
method and order                E (eV)        gap (eV)  net moment (μB)  moments (μB)
r2SCAN+EpsX+D4, lowest order    -55948.18601  4.595     18.0             F |m| 0.01 to 0.12 Mn +2.57,+2.44,+2.45,+3.31,+2.56 Co +2.69,-3.26,+2.68
r2SCAN+EpsX+D4, parallel spins  -55948.13847  4.606     26.0             F |m| 0.01 to 0.16 Mn +2.57,+2.44,+2.45,+3.33,+2.56 Co +2.69,+3.27,+2.69
HSE06+D4, lowest order          -55885.163    2.046     18.0             F |m| 0.01 to 0.14 Mn +2.51,+2.36,+2.36,+3.24,+2.50 Co +2.64,-3.13,+2.64

The lowest order's own cell after that relaxation, and its moments over 0.3 μB, polymorph S61
a =   5.0101  -0.0034   0.1498  (Å; length 5.012)
b =  -0.0078   5.3039  -0.0140  (Å; length 5.304)
c =   0.1017  -0.4589  15.2649  (Å; length 15.272)
element  fractional position   moment (μB)
Mn       0.5391 0.6574 0.2160  +2.57
Mn       0.8707 0.6856 0.5393  +2.44
Mn       0.3815 0.9919 0.4139  +2.45
Mn       0.5357 0.5892 0.9769  +3.31
Mn       0.5446 0.5269 0.7379  +2.56
Co       0.0416 0.0220 0.7323  +2.69
Co       0.0356 0.0900 0.9760  -3.26
Co       0.0378 0.1545 0.2178  +2.68

### Limits

An order is the lowest only among the collinear ones that were tried, and on the one state of the open shells that they started from. Any temperature is for classical spins with fitted couplings. For an open f shell that isn't half filled, those leave out the shell's large anisotropy, and the temperature is no prediction.

## Thermal expansion and heat capacity of polymorph S61

The phonons here are calculated in the learned interatomic potential that was used for the structure search.

A harmonic crystal doesn't expand. A real one does because its frequencies change with strain, so that straining it can lower the phonons' free energy at the cost of some elastic energy. Two routes are taken. The first expands to first order about the static structure, which gives every direction. The second finds the least of the free energy over several volumes, which also gives the bulk modulus against temperature, but it keeps the static shape of the cell at each volume. Neither includes the change of frequency that the phonons' own amplitudes bring.

### Polymorph S61

The structure (P1, 34 atoms) was taken from DFT and relaxed again in the learned potential, since phonons need a structure at rest in the forces that are used. Its volume went from 11.879 to 11.999 Å³ per atom, a change of 1.0%, and the furthest that an atom moved within the cell was 0.121 Å. The conventional cell is then a = 5.027, b = 5.289 and c = 15.355 Å, with α = 88.3°, β = 88.7° and γ = 90.0°.

The force constants come from moving each of the 34 atoms of the primitive cell by ±0.02 Å along three axes, in a supercell of 408 atoms whose shortest repeat is 18.8 Å. On a mesh of 12×12×4 wave vectors, which avoids Γ, the frequencies reach 23.51 THz and average 9.75 THz. The lowest is 0.34 THz, so none is imaginary.

The mesh's modes are spread as follows, per atom of the crystal. Each mode is divided among the elements by their shares of its kinetic energy.

| Frequency (THz) | All | F | Mn | Co |
| --- | --- | --- | --- | --- |
| 0.00 to 0.78 | 0.0027 | 0.0014 | 0.0008 | 0.0005 |
| 0.78 to 1.57 | 0.0292 | 0.0176 | 0.0080 | 0.0036 |
| 1.57 to 2.35 | 0.0760 | 0.0466 | 0.0179 | 0.0115 |
| 2.35 to 3.14 | 0.1437 | 0.0960 | 0.0262 | 0.0215 |
| 3.14 to 3.92 | 0.1890 | 0.1461 | 0.0241 | 0.0189 |
| 3.92 to 4.70 | 0.1784 | 0.1417 | 0.0205 | 0.0162 |
| 4.70 to 5.49 | 0.1602 | 0.1228 | 0.0184 | 0.0191 |
| 5.49 to 6.27 | 0.1925 | 0.1446 | 0.0182 | 0.0297 |
| 6.27 to 7.05 | 0.1896 | 0.1399 | 0.0161 | 0.0337 |
| 7.05 to 7.84 | 0.1827 | 0.1458 | 0.0154 | 0.0215 |
| 7.84 to 8.62 | 0.1603 | 0.1359 | 0.0116 | 0.0128 |
| 8.62 to 9.41 | 0.1788 | 0.1459 | 0.0164 | 0.0165 |
| 9.41 to 10.19 | 0.1743 | 0.1416 | 0.0227 | 0.0099 |
| 10.19 to 10.97 | 0.1704 | 0.1279 | 0.0244 | 0.0182 |
| 10.97 to 11.76 | 0.1417 | 0.0983 | 0.0273 | 0.0162 |
| 11.76 to 12.54 | 0.0362 | 0.0244 | 0.0095 | 0.0023 |
| 12.54 to 13.32 | 0.0588 | 0.0455 | 0.0130 | 0.0003 |
| 14.11 to 14.89 | 0.0545 | 0.0486 | 0.0056 | 0.0003 |
| 14.89 to 15.68 | 0.0504 | 0.0450 | 0.0052 | 0.0003 |
| 15.68 to 16.46 | 0.0802 | 0.0725 | 0.0064 | 0.0012 |
| 16.46 to 17.24 | 0.1018 | 0.0748 | 0.0217 | 0.0053 |
| 17.24 to 18.03 | 0.0887 | 0.0665 | 0.0195 | 0.0028 |
| 18.03 to 18.81 | 0.1117 | 0.0864 | 0.0243 | 0.0009 |
| 18.81 to 19.59 | 0.0846 | 0.0606 | 0.0230 | 0.0011 |
| 19.59 to 20.38 | 0.0432 | 0.0310 | 0.0116 | 0.0006 |
| 20.38 to 21.16 | 0.0025 | 0.0017 | 0.0007 | 0.0000 |
| 21.95 to 22.73 | 0.0494 | 0.0365 | 0.0129 | 0.0000 |
| 22.73 to 23.51 | 0.0682 | 0.0485 | 0.0197 | 0.0000 |

#### Heat capacity and entropy

With x = hν/kT, a mode adds k·x²eˣ/(eˣ − 1)² to the heat capacity, k[x/(eˣ − 1) − ln(1 − e⁻ˣ)] to the entropy, and hν/2 + kT ln(1 − e⁻ˣ) to the free energy. These are averaged over the mesh, and given per atom. The mean square frequency is 126.79 THz², which corresponds to a Debye temperature of (h/k)·√(5⟨ν²⟩/3) = 698 K.

| T (K) | Free energy (meV) | Energy (meV) | Entropy (k) | Cv (k) | Cv (J/(g K)) |
| --- | --- | --- | --- | --- | --- |
| 0 | 60.50 | 60.50 | 0.0000 | 0.0000 | 0.0000 |
| 30 | 60.47 | 60.59 | 0.0469 | 0.1284 | 0.0384 |
| 40 | 60.40 | 60.75 | 0.0991 | 0.2439 | 0.0729 |
| 50 | 60.29 | 61.01 | 0.1676 | 0.3762 | 0.1125 |
| 75 | 59.70 | 62.20 | 0.3864 | 0.7278 | 0.2176 |
| 100 | 58.60 | 64.13 | 0.6420 | 1.0581 | 0.3164 |
| 125 | 56.93 | 66.73 | 0.9096 | 1.3440 | 0.4018 |
| 150 | 54.68 | 69.89 | 1.1766 | 1.5851 | 0.4739 |
| 200 | 48.50 | 77.56 | 1.6866 | 1.9554 | 0.5847 |
| 250 | 40.21 | 86.58 | 2.1523 | 2.2135 | 0.6618 |
| 300 | 30.02 | 96.53 | 2.5729 | 2.3945 | 0.7160 |
| 350 | 18.10 | 107.14 | 2.9522 | 2.5235 | 0.7545 |
| 400 | 4.63 | 118.22 | 3.2956 | 2.6174 | 0.7826 |
| 450 | −10.26 | 129.66 | 3.6081 | 2.6872 | 0.8035 |
| 500 | −26.43 | 141.36 | 3.8941 | 2.7401 | 0.8193 |
| 600 | −62.22 | 165.31 | 4.4007 | 2.8133 | 0.8412 |
| 700 | −102.07 | 189.77 | 4.8381 | 2.8599 | 0.8551 |
| 800 | −145.45 | 214.56 | 5.2222 | 2.8912 | 0.8645 |
| 900 | −191.96 | 239.57 | 5.5641 | 2.9132 | 0.8711 |
| 1000 | −241.25 | 264.75 | 5.8719 | 2.9292 | 0.8758 |

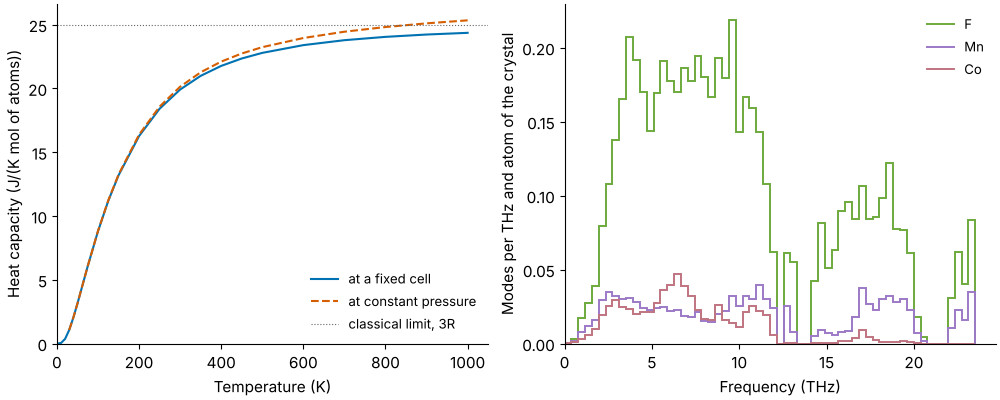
The lattice's heat capacity in S61 (left), and the density of the phonons from which it comes, divided among the elements by their shares of each mode's kinetic energy (right).

#### Stiffness

The cell was strained by ±0.6% in each of the six Voigt directions, with shears as engineering strains, and its atoms were relaxed each time. x, y and z are the Cartesian axes in which the conventional cell's unit vectors are a = (−1.000, 0.000, −0.023), b = (−0.001, 1.000, −0.002), c = (0.000, 0.029, −1.000). Stresses are in GPa, and positive in tension.

| Strain | xx | yy | zz | yz | xz | xy | Energy (meV/atom) | Largest shift (Å) |
| --- | --- | --- | --- | --- | --- | --- | --- | --- |
| +xx | 0.418 | 0.181 | 0.023 | 0.041 | 0.001 | −0.013 | 0.096 | 0.021 |
| −xx | −0.433 | −0.191 | −0.026 | −0.041 | 0.001 | 0.014 | 0.098 | 0.021 |
| +yy | 0.180 | 0.469 | 0.081 | 0.054 | −0.003 | −0.002 | 0.108 | 0.023 |
| −yy | −0.192 | −0.483 | −0.084 | −0.054 | 0.003 | 0.001 | 0.110 | 0.023 |
| +zz | 0.022 | 0.080 | 0.627 | 0.003 | 0.030 | 0.005 | 0.143 | 0.031 |
| −zz | −0.027 | −0.086 | −0.646 | −0.006 | −0.031 | −0.005 | 0.146 | 0.031 |
| +yz | 0.041 | 0.054 | 0.004 | 0.162 | −0.001 | −0.010 | 0.038 | 0.009 |
| −yz | −0.041 | −0.053 | −0.004 | −0.162 | 0.002 | 0.010 | 0.038 | 0.009 |
| +xz | 0.001 | −0.003 | 0.031 | −0.001 | 0.163 | −0.020 | 0.038 | 0.012 |
| −xz | 0.001 | 0.003 | −0.030 | 0.001 | −0.164 | 0.021 | 0.038 | 0.012 |
| +xy | −0.015 | −0.004 | 0.005 | −0.011 | −0.020 | 0.374 | 0.086 | 0.014 |
| −xy | 0.012 | −0.001 | −0.004 | 0.009 | 0.021 | −0.373 | 0.086 | 0.014 |

Each column of the stiffness is the difference between two such stresses over 0.012. So C₁₁ = (0.418 − (−0.433))/0.012 = 71.0 GPa. Making the matrix symmetric and giving it the relaxed structure's symmetry changes no entry by more than 0.1 GPa.

| C (GPa) | xx | yy | zz | yz | xz | xy |
| --- | --- | --- | --- | --- | --- | --- |
| xx | 71.0 | 31.0 | 4.1 | 6.8 | 0.0 | −2.3 |
| yy | 31.0 | 79.4 | 13.8 | 9.0 | −0.5 | −0.2 |
| zz | 4.1 | 13.8 | 106.1 | 0.7 | 5.1 | 0.8 |
| yz | 6.8 | 9.0 | 0.7 | 27.0 | −0.2 | −1.7 |
| xz | 0.0 | −0.5 | 5.1 | −0.2 | 27.2 | −3.4 |
| xy | −2.3 | −0.2 | 0.8 | −1.7 | −3.4 | 62.2 |

Its least eigenvalue is 25.3 GPa, so it resists every strain. Its inverse is the compliance S, and one over the sum of S's upper left nine entries is the static bulk modulus under even pressure, 37.7 GPa.

#### Grüneisen parameters

The force constants were calculated again in each of the twelve strained cells. A mode with eigenvector e and angular frequency ω then has γᵢ = −⟨e|∂D/∂εᵢ|e⟩/(2ω²) = −∂ln ω/∂εᵢ, where D is the dynamical matrix, and its volume parameter is the mean of γ along x, y and z. The optical modes at Γ are these. Modes within 0.005 THz share their mean. No separate long-range electric term is added to the phonons, so the splitting of longitudinal from transverse optical modes is missing at Γ and rough near it.

| Mode | THz | Mostly | γ xx | γ yy | γ zz | γ volume |
| --- | --- | --- | --- | --- | --- | --- |
| 4 | 1.46 | F 55% | −0.06 | 0.25 | −0.87 | −0.23 |
| 5 | 1.55 | F 51% | 0.36 | 0.44 | −0.91 | −0.03 |
| 6 | 1.69 | F 51% | 0.26 | 0.07 | 0.76 | 0.37 |
| 7 | 1.79 | F 47% | 0.53 | 0.71 | −0.16 | 0.36 |
| 8 | 2.25 | F 68% | −0.07 | −0.79 | −0.29 | −0.38 |
| 9 | 2.41 | F 61% | 0.17 | 0.97 | 1.06 | 0.73 |
| 10 | 2.69 | F 71% | 1.19 | 1.14 | 2.59 | 1.64 |
| 11 | 3.02 | F 82% | 1.13 | 0.92 | 1.50 | 1.18 |
| 12 | 3.20 | F 85% | 1.71 | 0.95 | 1.45 | 1.37 |
| 13 | 3.36 | F 91% | 3.01 | 2.15 | 2.09 | 2.41 |
| 14 | 3.56 | F 80% | 2.04 | 2.01 | 1.47 | 1.84 |
| 15 | 3.69 | F 91% | 2.75 | 2.95 | 0.85 | 2.18 |
| 16 | 3.83 | F 89% | 2.96 | 3.58 | 0.25 | 2.26 |
| 17 | 3.95 | F 86% | 2.30 | 2.24 | 0.99 | 1.84 |
| 18 | 4.18 | F 85% | 3.20 | 1.99 | 1.94 | 2.37 |
| 19 | 4.22 | F 93% | 4.34 | 2.60 | 1.59 | 2.84 |
| 20 | 4.33 | F 69% | 1.41 | 0.61 | 1.29 | 1.10 |
| 21 | 4.66 | F 90% | 1.59 | 1.16 | 1.00 | 1.25 |
| 22 | 4.70 | F 76% | 0.62 | 0.29 | 1.10 | 0.67 |
| 23 | 4.94 | F 77% | 0.51 | 0.44 | 1.26 | 0.74 |
| 24 | 5.19 | F 80% | 0.67 | 0.64 | 0.32 | 0.54 |
| 25 | 5.33 | F 82% | 0.62 | 0.30 | 0.45 | 0.46 |
| 26 | 5.37 | F 84% | 0.94 | 0.51 | 0.57 | 0.67 |
| 27 | 5.55 | F 73% | 0.72 | 0.75 | 0.76 | 0.75 |
| 28 | 5.69 | F 80% | 0.56 | 0.80 | 0.65 | 0.67 |
| 29 | 5.76 | F 88% | 0.23 | 0.45 | 0.29 | 0.32 |
| 30 | 5.95 | F 62% | 0.89 | 0.98 | −0.01 | 0.62 |
| 31 | 5.98 | F 69% | 0.89 | 0.56 | −0.08 | 0.46 |
| 32 | 6.06 | F 71% | 1.24 | 1.33 | 0.95 | 1.17 |
| 33 | 6.26 | F 76% | 0.40 | 0.40 | 0.90 | 0.57 |
| 34 | 6.35 | F 93% | 1.62 | 1.30 | 1.22 | 1.38 |
| 35 | 6.46 | F 70% | 0.66 | 0.62 | 0.27 | 0.52 |
| 36 | 6.59 | F 62% | 0.60 | 1.32 | 0.75 | 0.89 |
| 37 | 6.71 | F 87% | 0.62 | 0.56 | 1.24 | 0.81 |
| 38 | 6.76 | F 71% | 0.69 | 0.97 | 1.27 | 0.98 |
| 39 | 6.80 | F 81% | 0.89 | 0.86 | 0.36 | 0.70 |
| 40 | 7.06 | F 93% | 0.88 | 0.56 | 0.51 | 0.65 |
| 41 | 7.25 | F 62% | 0.46 | 0.96 | 0.10 | 0.51 |
| 42 | 7.33 | F 77% | 0.54 | 0.55 | 0.72 | 0.60 |
| 43 | 7.38 | F 77% | 0.81 | 0.44 | 0.59 | 0.61 |
| 44 | 7.56 | F 75% | 0.34 | 0.20 | 0.70 | 0.41 |
| 45 | 7.61 | F 76% | 0.91 | 0.08 | 0.07 | 0.35 |
| 46 | 7.68 | F 80% | 0.74 | 0.56 | 0.91 | 0.74 |
| 47 | 7.91 | F 79% | 0.92 | 0.66 | 0.48 | 0.69 |
| 48 | 7.97 | F 90% | 0.79 | 0.64 | 0.88 | 0.77 |
| 49 | 8.06 | F 80% | 0.32 | 0.30 | 1.19 | 0.60 |
| 50 | 8.47 | F 86% | 0.63 | 0.49 | 0.56 | 0.56 |
| 51 | 8.57 | F 88% | 0.83 | 0.81 | 0.86 | 0.83 |
| 52 | 8.60 | F 92% | 0.91 | 0.73 | 0.54 | 0.72 |
| 53 | 8.89 | F 72% | 0.34 | 0.48 | 1.37 | 0.73 |
| 54 | 8.95 | F 92% | 0.80 | 0.73 | 0.61 | 0.71 |
| 55 | 9.15 | F 87% | 0.13 | 0.28 | 0.65 | 0.35 |
| 56 | 9.28 | F 83% | 0.67 | 0.79 | 0.83 | 0.76 |
| 57 | 9.47 | F 76% | 0.26 | 0.44 | 0.69 | 0.46 |
| 58 | 9.53 | F 87% | 0.87 | 0.79 | 0.46 | 0.71 |
| 59 | 9.63 | F 93% | 1.14 | 1.30 | 0.03 | 0.82 |
| 60 | 9.68 | F 92% | 1.05 | 1.12 | 0.50 | 0.89 |
| 61 | 9.70 | F 89% | 0.98 | 1.04 | 0.20 | 0.74 |
| 62 | 10.11 | F 76% | 0.52 | 0.69 | 1.20 | 0.80 |
| 63 | 10.18 | F 82% | 0.62 | 0.52 | 0.91 | 0.68 |
| 64 | 10.22 | F 77% | 0.53 | 0.38 | 0.82 | 0.58 |
| 65 | 10.57 | F 71% | 1.02 | 0.76 | 0.26 | 0.68 |
| 66 | 10.64 | F 84% | 0.24 | 0.45 | 0.96 | 0.55 |
| 67 | 10.69 | F 69% | 0.30 | 0.31 | 1.84 | 0.82 |
| 68 | 10.95 | F 51% | 0.99 | 1.73 | −0.09 | 0.88 |
| 69 | 11.09 | F 71% | 0.50 | 0.72 | 1.35 | 0.85 |
| 70 | 11.20 | F 65% | 1.09 | 0.81 | 0.33 | 0.74 |
| 71 | 11.36 | F 61% | 1.11 | 1.17 | −0.22 | 0.69 |
| 72 | 11.54 | F 65% | 1.01 | 1.39 | −0.04 | 0.79 |
| 73 | 11.65 | F 70% | 0.45 | 0.54 | 1.04 | 0.68 |
| 74 | 11.68 | F 65% | 1.03 | 1.29 | −0.04 | 0.76 |
| 75 | 11.89 | F 64% | 0.86 | 0.14 | 1.30 | 0.77 |
| 76 | 12.54 | F 100% | 1.06 | 1.54 | −2.11 | 0.16 |
| 77 | 12.66 | F 57% | 0.45 | 0.03 | 1.30 | 0.59 |
| 78 | 14.35 | F 94% | 0.08 | 0.39 | 1.31 | 0.59 |
| 79 | 14.79 | F 92% | 0.14 | 0.26 | 1.36 | 0.59 |
| 80 | 15.15 | F 90% | 0.16 | 0.20 | 1.25 | 0.54 |
| 81 | 15.31 | F 99% | 0.40 | 0.72 | −0.13 | 0.33 |
| 82 | 15.34 | F 100% | 0.50 | 0.70 | −0.18 | 0.34 |
| 83 | 16.26 | F 86% | −0.01 | 0.09 | 0.84 | 0.31 |
| 84 | 16.36 | F 90% | 0.20 | −0.01 | 1.58 | 0.59 |
| 85 | 16.92 | F 66% | 0.62 | 0.66 | −0.59 | 0.23 |
| 86 | 17.09 | F 66% | 0.51 | 1.07 | −0.55 | 0.34 |
| 87 | 17.31 | F 80% | 0.22 | 0.32 | 0.32 | 0.29 |
| 88 | 17.53 | F 75% | −0.03 | 0.15 | 0.76 | 0.29 |
| 89 | 17.72 | F 73% | 0.01 | 0.04 | 0.70 | 0.25 |
| 90 | 18.02 | F 76% | 0.12 | 0.18 | 0.41 | 0.24 |
| 91 | 18.25 | F 62% | 0.40 | 0.58 | 0.00 | 0.33 |
| 92 | 18.33 | F 59% | 0.59 | 0.35 | −0.13 | 0.27 |
| 93 | 18.40 | F 73% | 0.28 | 0.63 | 0.23 | 0.38 |
| 94 | 18.46 | F 69% | 0.28 | 0.44 | 0.02 | 0.25 |
| 95 | 18.59 | F 84% | 0.06 | 0.22 | 0.53 | 0.27 |
| 96 | 18.96 | F 72% | 0.20 | 0.24 | 0.68 | 0.37 |
| 97 | 19.20 | F 90% | 0.14 | 0.25 | 0.27 | 0.22 |
| 98 | 19.61 | F 72% | 0.04 | 0.10 | 0.44 | 0.19 |
| 99 | 22.34 | F 78% | 0.19 | 0.18 | 0.46 | 0.28 |
| 100 | 22.70 | F 71% | 0.23 | 0.24 | 0.30 | 0.26 |
| 101 | 22.95 | F 74% | 0.32 | 0.16 | 0.60 | 0.36 |
| 102 | 23.17 | F 70% | 0.23 | 0.19 | 0.61 | 0.35 |

Over the whole mesh, with the branches numbered by frequency at each wave vector:

| Branch | Range (THz) | Mean γ | Its standard deviation | Heat capacity at 300 K (k) | Mostly |
| --- | --- | --- | --- | --- | --- |
| 1 | 0.34 to 2.19 | 0.34 | 0.33 | 0.995 | F 64% |
| 2 | 0.45 to 2.41 | 0.57 | 0.35 | 0.993 | F 61% |
| 3 | 0.65 to 2.60 | 0.66 | 0.38 | 0.991 | F 60% |
| 4 | 1.17 to 2.74 | 0.64 | 0.29 | 0.988 | F 62% |
| 5 | 1.30 to 2.91 | 0.74 | 0.32 | 0.987 | F 64% |
| 6 | 1.79 to 3.02 | 0.69 | 0.31 | 0.985 | F 65% |
| 7 | 1.88 to 3.13 | 0.79 | 0.35 | 0.983 | F 66% |
| 8 | 2.16 to 3.26 | 0.86 | 0.36 | 0.981 | F 69% |
| 9 | 2.22 to 3.40 | 0.90 | 0.29 | 0.980 | F 70% |
| 10 | 2.47 to 3.52 | 0.93 | 0.27 | 0.978 | F 72% |
| 11 | 2.95 to 3.61 | 1.01 | 0.25 | 0.976 | F 75% |
| 12 | 3.15 to 3.71 | 1.05 | 0.31 | 0.974 | F 78% |
| 13 | 3.31 to 3.85 | 1.19 | 0.38 | 0.972 | F 80% |
| 14 | 3.54 to 3.96 | 1.27 | 0.38 | 0.970 | F 81% |
| 15 | 3.70 to 4.03 | 1.30 | 0.38 | 0.969 | F 81% |
| 16 | 3.84 to 4.14 | 1.23 | 0.31 | 0.967 | F 80% |
| 17 | 3.93 to 4.23 | 1.22 | 0.29 | 0.965 | F 79% |
| 18 | 4.11 to 4.37 | 1.25 | 0.34 | 0.962 | F 80% |
| 19 | 4.19 to 4.47 | 1.34 | 0.45 | 0.961 | F 80% |
| 20 | 4.32 to 4.60 | 1.22 | 0.28 | 0.958 | F 79% |
| 21 | 4.48 to 4.76 | 1.04 | 0.24 | 0.956 | F 79% |
| 22 | 4.64 to 4.93 | 0.87 | 0.19 | 0.953 | F 77% |
| 23 | 4.78 to 5.06 | 0.76 | 0.14 | 0.950 | F 76% |
| 24 | 4.92 to 5.24 | 0.69 | 0.16 | 0.947 | F 78% |
| 25 | 5.05 to 5.36 | 0.60 | 0.12 | 0.944 | F 77% |
| 26 | 5.20 to 5.45 | 0.58 | 0.14 | 0.941 | F 77% |
| 27 | 5.33 to 5.59 | 0.61 | 0.12 | 0.938 | F 76% |
| 28 | 5.50 to 5.71 | 0.60 | 0.10 | 0.936 | F 77% |
| 29 | 5.57 to 5.82 | 0.55 | 0.11 | 0.933 | F 76% |
| 30 | 5.73 to 5.96 | 0.58 | 0.15 | 0.930 | F 74% |
| 31 | 5.84 to 6.07 | 0.64 | 0.14 | 0.928 | F 75% |
| 32 | 5.96 to 6.20 | 0.59 | 0.13 | 0.925 | F 74% |
| 33 | 6.06 to 6.36 | 0.61 | 0.11 | 0.922 | F 73% |
| 34 | 6.16 to 6.45 | 0.68 | 0.15 | 0.919 | F 72% |
| 35 | 6.26 to 6.58 | 0.64 | 0.11 | 0.916 | F 70% |
| 36 | 6.34 to 6.71 | 0.67 | 0.11 | 0.913 | F 71% |
| 37 | 6.42 to 6.85 | 0.66 | 0.12 | 0.909 | F 75% |
| 38 | 6.60 to 6.99 | 0.71 | 0.10 | 0.907 | F 77% |
| 39 | 6.71 to 7.07 | 0.71 | 0.11 | 0.904 | F 76% |
| 40 | 6.89 to 7.28 | 0.67 | 0.10 | 0.900 | F 77% |
| 41 | 7.03 to 7.39 | 0.68 | 0.12 | 0.896 | F 78% |
| 42 | 7.18 to 7.44 | 0.66 | 0.09 | 0.893 | F 78% |
| 43 | 7.31 to 7.56 | 0.64 | 0.08 | 0.890 | F 80% |
| 44 | 7.44 to 7.64 | 0.64 | 0.10 | 0.887 | F 80% |
| 45 | 7.51 to 7.83 | 0.68 | 0.11 | 0.883 | F 82% |
| 46 | 7.65 to 7.98 | 0.74 | 0.07 | 0.879 | F 85% |
| 47 | 7.82 to 8.08 | 0.71 | 0.09 | 0.875 | F 86% |
| 48 | 7.97 to 8.23 | 0.75 | 0.12 | 0.871 | F 86% |
| 49 | 8.08 to 8.44 | 0.74 | 0.11 | 0.867 | F 82% |
| 50 | 8.23 to 8.59 | 0.77 | 0.11 | 0.862 | F 85% |
| 51 | 8.37 to 8.68 | 0.81 | 0.08 | 0.858 | F 84% |
| 52 | 8.48 to 8.86 | 0.78 | 0.06 | 0.854 | F 84% |
| 53 | 8.59 to 8.99 | 0.73 | 0.08 | 0.849 | F 79% |
| 54 | 8.68 to 9.11 | 0.75 | 0.08 | 0.846 | F 79% |
| 55 | 8.80 to 9.25 | 0.70 | 0.15 | 0.843 | F 80% |
| 56 | 8.97 to 9.37 | 0.63 | 0.10 | 0.837 | F 84% |
| 57 | 9.10 to 9.49 | 0.71 | 0.13 | 0.833 | F 84% |
| 58 | 9.17 to 9.57 | 0.71 | 0.09 | 0.831 | F 82% |
| 59 | 9.34 to 9.66 | 0.71 | 0.08 | 0.827 | F 83% |
| 60 | 9.45 to 9.75 | 0.80 | 0.08 | 0.824 | F 83% |
| 61 | 9.57 to 9.90 | 0.79 | 0.10 | 0.820 | F 81% |
| 62 | 9.80 to 10.10 | 0.72 | 0.06 | 0.814 | F 82% |
| 63 | 9.97 to 10.23 | 0.63 | 0.12 | 0.808 | F 77% |
| 64 | 10.12 to 10.37 | 0.67 | 0.07 | 0.804 | F 76% |
| 65 | 10.19 to 10.57 | 0.69 | 0.09 | 0.799 | F 75% |
| 66 | 10.35 to 10.64 | 0.69 | 0.09 | 0.794 | F 78% |
| 67 | 10.46 to 10.74 | 0.71 | 0.07 | 0.791 | F 77% |
| 68 | 10.54 to 11.04 | 0.75 | 0.09 | 0.786 | F 71% |
| 69 | 10.59 to 11.21 | 0.74 | 0.07 | 0.780 | F 73% |
| 70 | 10.68 to 11.35 | 0.76 | 0.05 | 0.776 | F 70% |
| 71 | 10.78 to 11.55 | 0.74 | 0.06 | 0.771 | F 70% |
| 72 | 11.00 to 11.68 | 0.75 | 0.09 | 0.766 | F 68% |
| 73 | 11.09 to 11.76 | 0.71 | 0.06 | 0.760 | F 66% |
| 74 | 11.53 to 11.89 | 0.73 | 0.03 | 0.753 | F 73% |
| 75 | 11.88 to 12.14 | 0.75 | 0.02 | 0.741 | F 67% |
| 76 | 12.56 to 13.01 | 0.53 | 0.13 | 0.712 | F 63% |
| 77 | 12.65 to 13.13 | 0.30 | 0.12 | 0.708 | F 91% |
| 78 | 14.36 to 14.54 | 0.62 | 0.01 | 0.651 | F 88% |
| 79 | 14.67 to 14.96 | 0.63 | 0.04 | 0.638 | F 90% |
| 80 | 15.00 to 15.63 | 0.51 | 0.05 | 0.622 | F 87% |
| 81 | 15.32 to 15.97 | 0.40 | 0.06 | 0.606 | F 90% |
| 82 | 15.36 to 16.35 | 0.34 | 0.02 | 0.597 | F 94% |
| 83 | 15.85 to 16.53 | 0.35 | 0.06 | 0.588 | F 90% |
| 84 | 16.37 to 17.05 | 0.36 | 0.09 | 0.577 | F 86% |
| 85 | 16.54 to 17.14 | 0.38 | 0.06 | 0.565 | F 75% |
| 86 | 16.77 to 17.31 | 0.35 | 0.05 | 0.559 | F 67% |
| 87 | 16.83 to 17.41 | 0.38 | 0.04 | 0.553 | F 70% |
| 88 | 17.19 to 17.60 | 0.32 | 0.03 | 0.543 | F 75% |
| 89 | 17.25 to 17.95 | 0.29 | 0.06 | 0.534 | F 77% |
| 90 | 17.48 to 18.18 | 0.30 | 0.05 | 0.525 | F 75% |
| 91 | 17.77 to 18.51 | 0.32 | 0.04 | 0.517 | F 71% |
| 92 | 18.13 to 18.65 | 0.30 | 0.06 | 0.509 | F 76% |
| 93 | 18.43 to 18.77 | 0.27 | 0.04 | 0.500 | F 84% |
| 94 | 18.48 to 19.07 | 0.26 | 0.03 | 0.494 | F 79% |
| 95 | 18.57 to 19.62 | 0.21 | 0.06 | 0.484 | F 70% |
| 96 | 18.81 to 19.92 | 0.23 | 0.06 | 0.476 | F 68% |
| 97 | 19.02 to 20.26 | 0.23 | 0.05 | 0.466 | F 72% |
| 98 | 19.27 to 20.58 | 0.22 | 0.04 | 0.459 | F 72% |
| 99 | 22.28 to 22.42 | 0.26 | 0.01 | 0.379 | F 74% |
| 100 | 22.47 to 22.84 | 0.26 | 0.03 | 0.370 | F 72% |
| 101 | 22.93 to 23.42 | 0.36 | 0.03 | 0.355 | F 71% |
| 102 | 23.15 to 23.51 | 0.37 | 0.01 | 0.350 | F 71% |

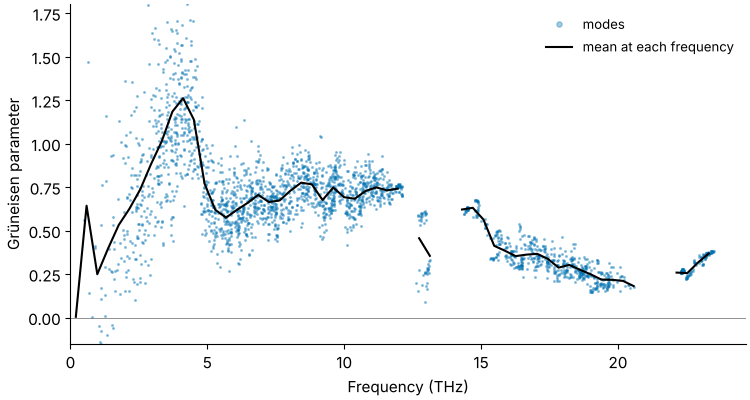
The volume Grüneisen parameters of 2,500 modes of S61 picked at random from the mesh, of which 22 lie outside the plot. A positive one softens as the crystal swells. Modes with a negative one hold 0.3% of the heat capacity at 300 K.

#### Expansion to first order

Warming at a fixed cell builds up a thermal pressure, positive in compression, whose slope with temperature is Σ c·γᵢ/V over the modes, where c is a mode's heat capacity. Letting the cell yield turns that into α = S·Σ c·γ/V. At 300 K, Cv = 2.3945 k per atom and V = 11.999 Å³ per atom, so Cv/V = 2.7552 MPa/K.

| Direction | γ, weighted by heat capacity | Thermal pressure's slope (MPa/K) | α (10⁻⁶/K) |
| --- | --- | --- | --- |
| xx | 0.784 | 2.161 | 24.76 |
| yy | 0.703 | 1.936 | 13.53 |
| zz | 0.620 | 1.709 | 13.65 |
| yz | 0.006 | 0.015 | −10.59 |
| xz | −0.009 | −0.026 | −3.34 |
| xy | −0.012 | −0.033 | −0.21 |

The first three add up to a volume coefficient of 51.9×10⁻⁶/K, and the shears are engineering strains. The tensor's principal values are 8.2, 18.7, 25.1×10⁻⁶/K. Zero-point motion alone swells the static cell by 1.16% in volume. The heat capacity at constant pressure adds T·V·α·C·α, which is 0.0268 k per atom at 300 K.

| T (K) | γ = αBV/Cv | α along a (10⁻⁶/K) | along b | along c | α volume | Volume over the static one (%) | Cp (J/(K mol of atoms)) |
| --- | --- | --- | --- | --- | --- | --- | --- |
| 30 | 0.772 | 1.94 | 0.56 | 0.55 | 3.03 | 1.160 | 1.068 |
| 40 | 0.841 | 3.78 | 1.22 | 1.31 | 6.26 | 1.164 | 2.029 |
| 50 | 0.862 | 5.76 | 1.99 | 2.21 | 9.90 | 1.172 | 3.129 |
| 75 | 0.849 | 10.35 | 4.10 | 4.53 | 18.87 | 1.209 | 6.059 |
| 100 | 0.823 | 14.05 | 6.10 | 6.61 | 26.60 | 1.266 | 8.817 |
| 125 | 0.800 | 16.88 | 7.82 | 8.33 | 32.84 | 1.340 | 11.212 |
| 150 | 0.780 | 19.01 | 9.23 | 9.72 | 37.75 | 1.429 | 13.239 |
| 200 | 0.748 | 21.86 | 11.29 | 11.74 | 44.66 | 1.636 | 16.369 |
| 250 | 0.725 | 23.58 | 12.64 | 13.06 | 49.04 | 1.871 | 18.570 |
| 300 | 0.710 | 24.67 | 13.54 | 13.95 | 51.93 | 2.124 | 20.132 |
| 350 | 0.699 | 25.41 | 14.16 | 14.57 | 53.91 | 2.389 | 21.262 |
| 400 | 0.692 | 25.92 | 14.60 | 15.02 | 55.30 | 2.662 | 22.099 |
| 450 | 0.686 | 26.28 | 14.92 | 15.34 | 56.32 | 2.941 | 22.735 |
| 500 | 0.682 | 26.56 | 15.16 | 15.59 | 57.08 | 3.225 | 23.231 |
| 600 | 0.676 | 26.93 | 15.49 | 15.93 | 58.11 | 3.801 | 23.948 |
| 700 | 0.673 | 27.16 | 15.70 | 16.14 | 58.76 | 4.386 | 24.443 |
| 800 | 0.670 | 27.31 | 15.84 | 16.28 | 59.20 | 4.976 | 24.809 |
| 900 | 0.669 | 27.42 | 15.93 | 16.38 | 59.50 | 5.570 | 25.097 |
| 1000 | 0.668 | 27.49 | 16.00 | 16.46 | 59.72 | 6.166 | 25.335 |

Under 30 K the mesh is too coarse for the few modes that count.

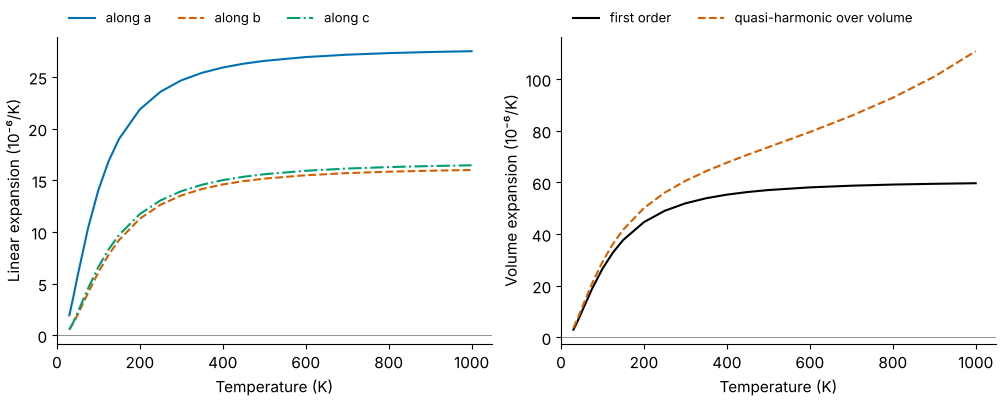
The coefficients of thermal expansion of S61, along the conventional cell's axes to first order (left) and of its volume (right). The quasi-harmonic curve ends where its least free energy leaves the volumes in the fit, or at 1,000 K.

#### The quasi-harmonic approximation over volume

At each of these volumes the cell's shape and the atoms were relaxed in the static potential, and the phonons were calculated again. Energies are in meV per atom, the static one being measured from the static minimum.

| Change (%) | Volume (Å³/atom) | Static energy | Static pressure (GPa) | Lowest mode (THz) | Mean (THz) | Phonons' free energy at 0 K | 300 K | 600 K | 900 K | In the fit |
| --- | --- | --- | --- | --- | --- | --- | --- | --- | --- | --- |
| −3.5 | 11.579 | 1.87 | 1.483 | 0.34 | 9.945 | 61.70 | 32.17 | −58.38 | −186.33 | yes |
| −2.0 | 11.759 | 0.59 | 0.804 | 0.34 | 9.860 | 61.17 | 31.23 | −60.05 | −188.77 | yes |
| −1.0 | 11.879 | 0.15 | 0.388 | 0.34 | 9.805 | 60.83 | 30.62 | −61.15 | −190.38 | yes |
| 0.0 | 11.999 | 0.00 | 0.000 | 0.34 | 9.752 | 60.50 | 30.02 | −62.22 | −191.96 | yes |
| 1.0 | 12.119 | 0.14 | −0.364 | 0.34 | 9.700 | 60.17 | 29.42 | −63.29 | −193.52 | yes |
| 2.0 | 12.239 | 0.54 | −0.705 | 0.34 | 9.649 | 59.86 | 28.83 | −64.35 | −195.07 | yes |
| 3.5 | 12.419 | 1.60 | −1.176 | 0.34 | 9.575 | 59.40 | 27.96 | −65.93 | −197.39 | yes |
| 5.0 | 12.599 | 3.16 | −1.600 | 0.34 | 9.503 | 58.95 | 27.08 | −67.51 | −199.71 | yes |
| 7.0 | 12.839 | 5.94 | −2.094 | 0.34 | 9.410 | 58.37 | 25.91 | −69.65 | −202.86 | yes |
| 9.5 | 13.139 | 10.33 | −2.531 | 0.32 | 9.299 | 57.69 | 24.34 | −72.57 | −207.17 | yes |

The static energy is fitted by a third-order Birch–Murnaghan curve, which gives the calculated pressures within 0.08 GPa, and the phonons' free energy by a parabola, which misses it at 300 K by at most 0.048 meV per atom. Their sum F is least at the equilibrium volume. There B = V·∂²F/∂V², α = (∂s/∂V)/B with s the entropy, and Cp = Cv + T·V·B·α².

| T (K) | Volume (Å³/atom) | B (GPa) | α volume (10⁻⁶/K) | The same to first order | Cp (J/(K mol of atoms)) |
| --- | --- | --- | --- | --- | --- |
| 0 | 12.1389 | 36.1 | 0.0 | 0.0 | 0.000 |
| 50 | 12.1409 | 36.0 | 11.3 | 9.9 | 3.187 |
| 75 | 12.1459 | 35.8 | 20.9 | 18.9 | 6.143 |
| 100 | 12.1533 | 35.6 | 29.3 | 26.6 | 8.915 |
| 125 | 12.1635 | 35.3 | 36.2 | 32.8 | 11.318 |
| 150 | 12.1752 | 35.0 | 41.7 | 37.8 | 13.348 |
| 200 | 12.2037 | 34.3 | 50.1 | 44.7 | 16.484 |
| 250 | 12.2360 | 33.7 | 56.1 | 49.0 | 18.691 |
| 300 | 12.2719 | 32.9 | 60.6 | 51.9 | 20.262 |
| 350 | 12.3101 | 32.2 | 64.4 | 53.9 | 21.406 |
| 400 | 12.3511 | 31.4 | 67.7 | 55.3 | 22.263 |
| 450 | 12.3940 | 30.6 | 70.7 | 56.3 | 22.925 |
| 500 | 12.4388 | 29.8 | 73.7 | 57.1 | 23.452 |
| 600 | 12.5343 | 28.2 | 79.5 | 58.1 | 24.254 |
| 700 | 12.6385 | 26.5 | 85.8 | 58.8 | 24.868 |
| 800 | 12.7516 | 24.8 | 92.8 | 59.2 | 25.395 |
| 900 | 12.8756 | 23.0 | 101.0 | 59.5 | 25.900 |
| 1000 | 13.0124 | 21.1 | 110.8 | 59.7 | 26.427 |

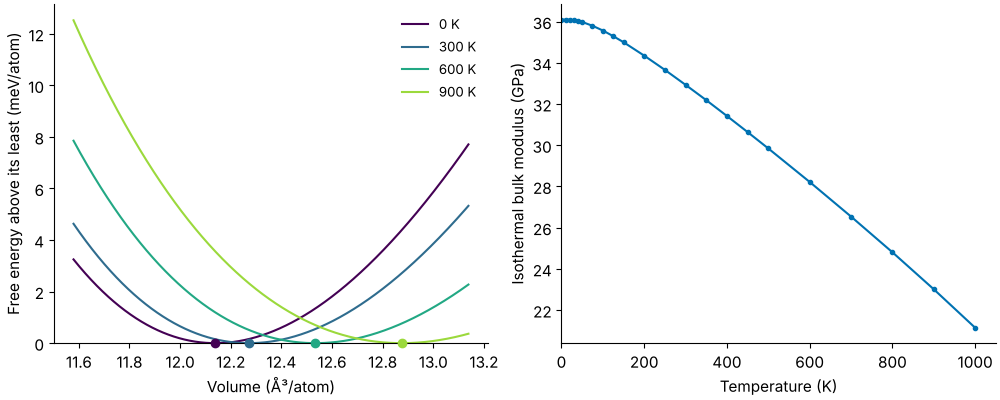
The fitted quasi-harmonic free energy of S61 against volume, each curve measured from its own lowest value, with a dot on each minimum that lies inside the range (left). The bulk modulus is the curvature at the minimum (right).

#### Error bars

The first-order calculation was repeated with a supercell of 272 atoms, a mesh of 8×8×2 and strains of ±1.0%. Its lowest mode is 0.45 THz. At 300 K the two runs give the following.

| Run | α along a (10⁻⁶/K) | along b | along c | α volume | γ = αBV/Cv | Static B (GPa) | Cp (J/(K mol of atoms)) | Entropy (J/(K mol of atoms)) |
| --- | --- | --- | --- | --- | --- | --- | --- | --- |
| Main | 24.67 | 13.54 | 13.95 | 51.93 | 0.71 | 37.68 | 20.13 | 21.39 |
| Repeated | 24.89 | 13.71 | 13.95 | 52.31 | 0.71 | 37.64 | 20.14 | 21.41 |

The fit over volume was repeated without an outer volume.

| Fit | B (GPa) | α volume (10⁻⁶/K) |
| --- | --- | --- |
| All volumes | 32.93 | 60.62 |
| Without the smallest | 32.83 | 60.19 |
| Without the largest | 33.70 | 58.47 |

| Value | Source | Arithmetic | Change |
| --- | --- | --- | --- |
| Volume expansion, first order (10⁻⁶/K) | supercell, mesh and strain | 52.31 − 51.93 | 0.38 |
| Volume expansion, first order (10⁻⁶/K) | the two theories | 60.62 − 51.93 | 8.69 |
| Volume expansion, quasi-harmonic over volume (10⁻⁶/K) | the two theories | 51.93 − 60.62 | −8.69 |
| Volume expansion, quasi-harmonic over volume (10⁻⁶/K) | the fit's range | 58.47 − 60.62 | −2.15 |
| Grüneisen parameter, αBV/Cv | supercell, mesh and strain | 0.71 − 0.71 | 0.00 |
| Grüneisen parameter, αBV/Cv | the two theories | 8.69 × 0.0137, which is BV/Cv in 10⁶ K | 0.12 |
| Cp (J/(K mol of atoms)) | supercell, mesh and strain | 20.14 − 20.13 | 0.01 |
| Cp (J/(K mol of atoms)) | the expansion's bar | 2 × 8.70/51.93 × 0.22, which is Cp − Cv | 0.07 |
| Vibrational entropy (J/(K mol of atoms)) | supercell, mesh and strain | 21.41 − 21.39 | 0.02 |
| Static bulk modulus (GPa) | supercell, mesh and strain | 37.64 − 37.68 | −0.04 |
| Bulk modulus, quasi-harmonic over volume (GPa) | the fit's range | 33.70 − 32.93 | 0.77 |

A value's bar is the root of the sum of the squares of its changes, and at least one in the last place that is printed.

### The polymorph's values

| At 300 K | Value | Error bar | The bar covers |
| --- | --- | --- | --- |
| Volume expansion, first order (10⁻⁶/K) | 51.9 | ±8.7 | supercell, mesh and strain; the two theories |
| Volume expansion, quasi-harmonic over volume (10⁻⁶/K) | 60.6 | ±9.0 | the two theories; the fit's range |
| Grüneisen parameter, αBV/Cv | 0.71 | ±0.12 | supercell, mesh and strain; the two theories |
| Cp (J/(K mol of atoms)) | 20.13 | ±0.07 | supercell, mesh and strain; the expansion's bar |
| Vibrational entropy (J/(K mol of atoms)) | 21.39 | ±0.02 | supercell, mesh and strain |
| Static bulk modulus (GPa) | 37.7 | ±0.1 | supercell, mesh and strain |
| Bulk modulus, quasi-harmonic over volume (GPa) | 32.9 | ±0.8 | the fit's range |
| Cp (J/(g K)) | 0.724 | ±0.003 | supercell, mesh and strain; the expansion's bar |
| Debye temperature of the hot limit, from the mean square frequency (K) | 698 | not calculated | nothing |

The linear expansion of S61 at 300 K, to first order and in 10⁻⁶/K, is:

| Run | Along a | Along b | Along c | Least principal value | Middle | Greatest |
| --- | --- | --- | --- | --- | --- | --- |
| Main | 24.7 | 13.5 | 14.0 | 8.2 | 18.7 | 25.1 |
| Repeated with other settings | 24.9 | 13.7 | 14.0 | 8.3 | 18.8 | 25.2 |

No bar covers anharmonicity beyond the quasi-harmonic level or the functional's error. The potential has no spins, so magnetic order, its heat capacity and its coupling to the lattice are left out. No separate long-range electric term is added to the phonons, so the splitting of longitudinal from transverse optical modes is missing at Γ and rough near it. Values above room temperature assume that the phase survives.

The route over volume fits a parabola to the phonons' free energy and entropy. On the same volumes, other polynomials give:

| T (K) | Fit | Volume expansion (10⁻⁶/K) | Bulk modulus (GPa) |
| --- | --- | --- | --- |
| 900 | Parabola, as above | 101.0 | 23.0 |
| 900 | Cubic | 146.3 | 16.4 |
| 900 | Quartic | 177.0 | 13.6 |

So these quasi-harmonic values hang on the fit's order, which no bar covers. The higher orders also follow the noise more, so they don't replace the parabola's.

## Thermal conductivity of the lattice of polymorph S61

The phonons here are calculated in the learned interatomic potential that was used for the structure search.

Phonons carry heat in two ways. Each mode travels as a particle until it is scattered, which gives κ = Σ c·v·v·τ/V from its heat capacity c, group velocity v and lifetime τ. Where branches lie closer together than their widths, heat also passes between them like a wave. That second part, the coherence, comes from the terms of the Green–Kubo formula that join two different branches at one wave vector, each weighted by a Lorentzian of their difference in frequency with the sum of their widths. It is negligible in simple crystals, but its share grows with temperature, and it can dominate in large or soft cells. Both need the modes' widths, and so the cubic part of the energy.

### Polymorph S61

The structure (34 atoms in the primitive cell) is at rest in the potential, and its harmonic constants come from a supercell of 408 atoms.

#### How anharmonic it is

Six supercells were drawn at each temperature from the harmonic phonons' own distribution of displacements, with zero-point motion and without modes under 0.3 THz. The measure is the rms of the force that the harmonic constants miss, over the rms of the whole force. Perturbation theory is taken here to be rough where that passes 0.4.

| T (K) | All atoms | F | Mn | Co |
| --- | --- | --- | --- | --- |
| 100 | 0.196 | 0.198 | 0.181 | 0.250 |
| 300 | 0.246 | 0.246 | 0.233 | 0.304 |
| 600 | 0.339 | 0.354 | 0.308 | 0.368 |

#### Third-order force constants

Each atom of the primitive cell was moved by ±0.03 Å along each axis, together with each atom within 5.12 Å of it, in a supercell of 272 atoms. That took 58,320 supercells. From the force F on a third atom, Φ = −[F(+,+) − F(+,−) − F(−,+) + F(−,−)]/(4h²), where h is the step. The constants were kept for the 36,148 ordered sets of three atoms, the first in the primitive cell, that all lie within that range of one another. They should not depend on the order of the three, and averaging over the orders changed them by 0.32%. They should also sum to zero over any one atom, since moving the whole crystal costs nothing. The cut-off breaks that rule slightly, and restoring it changed them by 1.72%.

#### Widths

A mode decays into two others, or merges with one, at a rate given by the golden rule, and its width is that rate over 2π. The sum runs over a mesh of 168 wave vectors, of which 85 are distinct, with tetrahedra for the conservation of energy. Natural isotopes add a width that doesn't depend on temperature. Widths here are full widths in THz, and a lifetime is τ = 1/(2π × width). These are the optical modes at Γ. The rule fails for a mode that is wider than its frequency, and overstates the isotopes' width in a flat branch. No separate long-range electric term is added to the phonons, so the splitting of longitudinal from transverse optical modes is missing at Γ and rough near it.

| Mode | THz | Width at 100 K | 300 K | 600 K | From isotopes | Lifetime at 300 K (ps) |
| --- | --- | --- | --- | --- | --- | --- |
| 4 | 1.46 | 0.0039 | 0.0174 | 0.0367 | 0.0000 | 9.17 |
| 5 | 1.55 | 0.0029 | 0.0130 | 0.0275 | 0.0000 | 12.3 |
| 6 | 1.69 | 0.0034 | 0.0164 | 0.0351 | 0.0000 | 9.71 |
| 7 | 1.79 | 0.0042 | 0.0194 | 0.0416 | 0.0000 | 8.19 |
| 8 | 2.25 | 0.0101 | 0.0455 | 0.0967 | 0.0000 | 3.50 |
| 9 | 2.41 | 0.0095 | 0.0446 | 0.0952 | 0.0000 | 3.57 |
| 10 | 2.69 | 0.0127 | 0.0600 | 0.1277 | 0.0000 | 2.65 |
| 11 | 3.02 | 0.0263 | 0.1064 | 0.2214 | 0.0000 | 1.50 |
| 12 | 3.20 | 0.0226 | 0.0945 | 0.1976 | 0.0000 | 1.68 |
| 13 | 3.36 | 0.0216 | 0.1025 | 0.2177 | 0.0000 | 1.55 |
| 14 | 3.56 | 0.0196 | 0.0869 | 0.1831 | 0.0000 | 1.83 |
| 15 | 3.69 | 0.0222 | 0.1063 | 0.2266 | 0.0000 | 1.50 |
| 16 | 3.83 | 0.0242 | 0.1126 | 0.2400 | 0.0000 | 1.41 |
| 17 | 3.95 | 0.0220 | 0.1023 | 0.2179 | 0.0000 | 1.56 |
| 18 | 4.18 | 0.0268 | 0.1187 | 0.2515 | 0.0000 | 1.34 |
| 19 | 4.22 | 0.0314 | 0.1344 | 0.2829 | 0.0000 | 1.18 |
| 20 | 4.33 | 0.0215 | 0.0973 | 0.2066 | 0.0000 | 1.64 |
| 21 | 4.66 | 0.0211 | 0.0960 | 0.2047 | 0.0000 | 1.66 |
| 22 | 4.70 | 0.0207 | 0.0878 | 0.1855 | 0.0000 | 1.81 |
| 23 | 4.94 | 0.0297 | 0.1176 | 0.2467 | 0.0000 | 1.35 |
| 24 | 5.19 | 0.0304 | 0.1246 | 0.2630 | 0.0000 | 1.28 |
| 25 | 5.33 | 0.0292 | 0.1163 | 0.2448 | 0.0000 | 1.37 |
| 26 | 5.37 | 0.0247 | 0.1005 | 0.2121 | 0.0000 | 1.58 |
| 27 | 5.55 | 0.0267 | 0.1098 | 0.2326 | 0.0000 | 1.45 |
| 28 | 5.69 | 0.0308 | 0.1240 | 0.2624 | 0.0000 | 1.28 |
| 29 | 5.76 | 0.0238 | 0.0981 | 0.2073 | 0.0000 | 1.62 |
| 30 | 5.95 | 0.0405 | 0.1609 | 0.3407 | 0.0000 | 0.989 |
| 31 | 5.98 | 0.0306 | 0.1215 | 0.2562 | 0.0000 | 1.31 |
| 32 | 6.06 | 0.0504 | 0.1990 | 0.4218 | 0.0000 | 0.800 |
| 33 | 6.26 | 0.0277 | 0.1071 | 0.2247 | 0.0000 | 1.49 |
| 34 | 6.35 | 0.0636 | 0.2173 | 0.4511 | 0.0000 | 0.732 |
| 35 | 6.46 | 0.0357 | 0.1435 | 0.3051 | 0.0000 | 1.11 |
| 36 | 6.59 | 0.0492 | 0.1917 | 0.4057 | 0.0000 | 0.830 |
| 37 | 6.71 | 0.0523 | 0.1856 | 0.3885 | 0.0000 | 0.857 |
| 38 | 6.76 | 0.0593 | 0.2068 | 0.4299 | 0.0000 | 0.770 |
| 39 | 6.80 | 0.0660 | 0.2135 | 0.4386 | 0.0000 | 0.746 |
| 40 | 7.06 | 0.0353 | 0.1270 | 0.2667 | 0.0000 | 1.25 |
| 41 | 7.25 | 0.0320 | 0.1411 | 0.3055 | 0.0000 | 1.13 |
| 42 | 7.33 | 0.0469 | 0.1673 | 0.3497 | 0.0000 | 0.951 |
| 43 | 7.38 | 0.0474 | 0.1715 | 0.3590 | 0.0000 | 0.928 |
| 44 | 7.56 | 0.0557 | 0.1896 | 0.3937 | 0.0000 | 0.840 |
| 45 | 7.61 | 0.0369 | 0.1418 | 0.3005 | 0.0000 | 1.12 |
| 46 | 7.68 | 0.0464 | 0.1616 | 0.3382 | 0.0000 | 0.985 |
| 47 | 7.91 | 0.0477 | 0.1775 | 0.3745 | 0.0000 | 0.897 |
| 48 | 7.97 | 0.0439 | 0.1576 | 0.3310 | 0.0000 | 1.01 |
| 49 | 8.06 | 0.0483 | 0.1726 | 0.3636 | 0.0000 | 0.922 |
| 50 | 8.47 | 0.0541 | 0.1691 | 0.3479 | 0.0000 | 0.941 |
| 51 | 8.57 | 0.0491 | 0.1705 | 0.3601 | 0.0000 | 0.933 |
| 52 | 8.60 | 0.0503 | 0.1567 | 0.3230 | 0.0000 | 1.02 |
| 53 | 8.89 | 0.0692 | 0.2151 | 0.4455 | 0.0000 | 0.740 |
| 54 | 8.95 | 0.0397 | 0.1271 | 0.2638 | 0.0000 | 1.25 |
| 55 | 9.15 | 0.0522 | 0.1565 | 0.3206 | 0.0000 | 1.02 |
| 56 | 9.28 | 0.0622 | 0.1880 | 0.3871 | 0.0000 | 0.847 |
| 57 | 9.47 | 0.0587 | 0.1723 | 0.3521 | 0.0000 | 0.924 |
| 58 | 9.53 | 0.0522 | 0.1605 | 0.3320 | 0.0000 | 0.991 |
| 59 | 9.63 | 0.0494 | 0.1625 | 0.3410 | 0.0000 | 0.979 |
| 60 | 9.68 | 0.0563 | 0.1685 | 0.3471 | 0.0000 | 0.944 |
| 61 | 9.70 | 0.0445 | 0.1335 | 0.2752 | 0.0000 | 1.19 |
| 62 | 10.11 | 0.1100 | 0.3053 | 0.6177 | 0.0000 | 0.521 |
| 63 | 10.18 | 0.0704 | 0.1952 | 0.3964 | 0.0000 | 0.815 |
| 64 | 10.22 | 0.0796 | 0.2268 | 0.4621 | 0.0000 | 0.702 |
| 65 | 10.57 | 0.1439 | 0.3893 | 0.7860 | 0.0000 | 0.409 |
| 66 | 10.64 | 0.0714 | 0.1998 | 0.4055 | 0.0000 | 0.797 |
| 67 | 10.69 | 0.1250 | 0.3448 | 0.6959 | 0.0000 | 0.462 |
| 68 | 10.95 | 0.1506 | 0.3979 | 0.8014 | 0.0000 | 0.400 |
| 69 | 11.09 | 0.1182 | 0.3235 | 0.6554 | 0.0000 | 0.492 |
| 70 | 11.20 | 0.1416 | 0.3778 | 0.7628 | 0.0000 | 0.421 |
| 71 | 11.36 | 0.1593 | 0.4291 | 0.8700 | 0.0000 | 0.371 |
| 72 | 11.54 | 0.1787 | 0.4601 | 0.9232 | 0.0000 | 0.346 |
| 73 | 11.65 | 0.1484 | 0.3800 | 0.7610 | 0.0000 | 0.419 |
| 74 | 11.68 | 0.1703 | 0.4419 | 0.8878 | 0.0000 | 0.360 |
| 75 | 11.89 | 0.1445 | 0.3782 | 0.7605 | 0.0000 | 0.421 |
| 76 | 12.54 | 0.1293 | 0.4315 | 0.9012 | 0.0000 | 0.369 |
| 77 | 12.66 | 0.1259 | 0.3299 | 0.6666 | 0.0000 | 0.482 |
| 78 | 14.35 | 0.1539 | 0.3529 | 0.6892 | 0.0000 | 0.451 |
| 79 | 14.79 | 0.2211 | 0.4836 | 0.9358 | 0.0000 | 0.329 |
| 80 | 15.15 | 0.1944 | 0.4226 | 0.8156 | 0.0000 | 0.377 |
| 81 | 15.31 | 0.1681 | 0.3478 | 0.6644 | 0.0000 | 0.458 |
| 82 | 15.34 | 0.1728 | 0.3590 | 0.6868 | 0.0000 | 0.443 |
| 83 | 16.26 | 0.1758 | 0.3796 | 0.7329 | 0.0000 | 0.419 |
| 84 | 16.36 | 0.1483 | 0.3441 | 0.6761 | 0.0000 | 0.462 |
| 85 | 16.92 | 0.2233 | 0.4162 | 0.7754 | 0.0000 | 0.382 |
| 86 | 17.09 | 0.2305 | 0.4246 | 0.7887 | 0.0000 | 0.375 |
| 87 | 17.31 | 0.1723 | 0.3209 | 0.5963 | 0.0000 | 0.496 |
| 88 | 17.53 | 0.1921 | 0.3503 | 0.6474 | 0.0000 | 0.454 |
| 89 | 17.72 | 0.2056 | 0.3675 | 0.6761 | 0.0000 | 0.433 |
| 90 | 18.02 | 0.1811 | 0.3233 | 0.5938 | 0.0000 | 0.492 |
| 91 | 18.25 | 0.1497 | 0.2548 | 0.4626 | 0.0000 | 0.625 |
| 92 | 18.33 | 0.0950 | 0.1715 | 0.3154 | 0.0000 | 0.928 |
| 93 | 18.40 | 0.1604 | 0.2814 | 0.5139 | 0.0000 | 0.566 |
| 94 | 18.46 | 0.1494 | 0.2552 | 0.4633 | 0.0000 | 0.624 |
| 95 | 18.59 | 0.1728 | 0.3023 | 0.5514 | 0.0000 | 0.527 |
| 96 | 18.96 | 0.2364 | 0.4222 | 0.7727 | 0.0000 | 0.377 |
| 97 | 19.20 | 0.2989 | 0.5105 | 0.9244 | 0.0000 | 0.312 |
| 98 | 19.61 | 0.1753 | 0.3038 | 0.5511 | 0.0000 | 0.524 |
| 99 | 22.34 | 0.0911 | 0.1403 | 0.2451 | 0.0000 | 1.13 |
| 100 | 22.70 | 0.0272 | 0.0427 | 0.0748 | 0.0000 | 3.73 |
| 101 | 22.95 | 0.0432 | 0.0660 | 0.1149 | 0.0000 | 2.41 |
| 102 | 23.17 | 0.1072 | 0.1624 | 0.2816 | 0.0000 | 0.980 |

Over the whole mesh at 300 K, with the branches numbered by frequency and the means weighted by heat capacity:

| Branch | Mean THz | Heat capacity (kJ/(m³ K)) | Mean speed (km/s) | Mean width (THz) | Particle conductivity (mW/(m K)) |
| --- | --- | --- | --- | --- | --- |
| 1 | 1.41 | 33.5 | 1.490 | 0.0400 | 335.8 |
| 2 | 1.83 | 33.4 | 1.702 | 0.0342 | 368.7 |
| 3 | 2.09 | 33.3 | 1.472 | 0.0393 | 228.1 |
| 4 | 2.31 | 33.5 | 1.328 | 0.0444 | 141.3 |
| 5 | 2.50 | 33.4 | 1.295 | 0.0469 | 119.2 |
| 6 | 2.67 | 33.3 | 1.122 | 0.0517 | 64.4 |
| 7 | 2.81 | 33.3 | 1.153 | 0.0545 | 64.4 |
| 8 | 2.95 | 33.2 | 1.102 | 0.0617 | 55.3 |
| 9 | 3.10 | 33.2 | 1.022 | 0.0628 | 43.9 |
| 10 | 3.22 | 33.1 | 0.961 | 0.0665 | 35.6 |
| 11 | 3.37 | 33.0 | 0.741 | 0.0746 | 18.5 |
| 12 | 3.50 | 33.0 | 0.641 | 0.0779 | 11.5 |
| 13 | 3.62 | 32.9 | 0.597 | 0.0838 | 9.0 |
| 14 | 3.76 | 32.8 | 0.507 | 0.0860 | 6.4 |
| 15 | 3.86 | 32.8 | 0.463 | 0.0858 | 5.4 |
| 16 | 3.98 | 32.7 | 0.474 | 0.0876 | 5.5 |
| 17 | 4.10 | 32.7 | 0.568 | 0.0917 | 7.4 |
| 18 | 4.24 | 32.6 | 0.396 | 0.0935 | 3.6 |
| 19 | 4.34 | 32.5 | 0.433 | 0.0992 | 4.1 |
| 20 | 4.47 | 32.4 | 0.448 | 0.0994 | 4.2 |
| 21 | 4.61 | 32.4 | 0.495 | 0.0973 | 5.1 |
| 22 | 4.78 | 32.2 | 0.455 | 0.1003 | 4.4 |
| 23 | 4.94 | 32.1 | 0.475 | 0.1008 | 4.8 |
| 24 | 5.09 | 32.0 | 0.481 | 0.1020 | 4.6 |
| 25 | 5.21 | 31.9 | 0.424 | 0.1014 | 3.8 |
| 26 | 5.33 | 31.9 | 0.449 | 0.1072 | 3.6 |
| 27 | 5.48 | 31.8 | 0.466 | 0.1104 | 4.2 |
| 28 | 5.61 | 31.7 | 0.413 | 0.1147 | 3.0 |
| 29 | 5.72 | 31.6 | 0.357 | 0.1177 | 2.3 |
| 30 | 5.84 | 31.5 | 0.396 | 0.1272 | 2.6 |
| 31 | 5.95 | 31.4 | 0.403 | 0.1343 | 2.4 |
| 32 | 6.08 | 31.3 | 0.357 | 0.1404 | 1.9 |
| 33 | 6.21 | 31.2 | 0.411 | 0.1460 | 2.2 |
| 34 | 6.33 | 31.1 | 0.453 | 0.1590 | 2.6 |
| 35 | 6.46 | 31.0 | 0.419 | 0.1636 | 2.2 |
| 36 | 6.57 | 30.9 | 0.440 | 0.1695 | 2.5 |
| 37 | 6.70 | 30.8 | 0.480 | 0.1604 | 3.5 |
| 38 | 6.82 | 30.7 | 0.465 | 0.1752 | 2.8 |
| 39 | 6.92 | 30.6 | 0.427 | 0.1879 | 2.1 |
| 40 | 7.06 | 30.5 | 0.460 | 0.1773 | 2.4 |
| 41 | 7.21 | 30.3 | 0.436 | 0.1733 | 2.2 |
| 42 | 7.32 | 30.2 | 0.376 | 0.1812 | 1.6 |
| 43 | 7.44 | 30.1 | 0.408 | 0.1769 | 1.8 |
| 44 | 7.54 | 30.0 | 0.318 | 0.1787 | 1.1 |
| 45 | 7.67 | 29.9 | 0.395 | 0.1807 | 1.8 |
| 46 | 7.81 | 29.8 | 0.419 | 0.1764 | 2.2 |
| 47 | 7.96 | 29.6 | 0.360 | 0.1803 | 1.6 |
| 48 | 8.09 | 29.5 | 0.372 | 0.1759 | 1.5 |
| 49 | 8.24 | 29.3 | 0.507 | 0.1914 | 2.8 |
| 50 | 8.40 | 29.2 | 0.480 | 0.1865 | 2.5 |
| 51 | 8.54 | 29.0 | 0.436 | 0.1903 | 1.9 |
| 52 | 8.66 | 28.9 | 0.383 | 0.1833 | 1.6 |
| 53 | 8.83 | 28.7 | 0.384 | 0.1968 | 1.5 |
| 54 | 8.92 | 28.6 | 0.437 | 0.1925 | 1.8 |
| 55 | 9.04 | 28.5 | 0.459 | 0.1900 | 2.0 |
| 56 | 9.20 | 28.3 | 0.394 | 0.1742 | 1.8 |
| 57 | 9.33 | 28.2 | 0.408 | 0.1786 | 1.7 |
| 58 | 9.42 | 28.1 | 0.425 | 0.1911 | 1.8 |
| 59 | 9.52 | 28.0 | 0.363 | 0.1819 | 1.3 |
| 60 | 9.61 | 27.9 | 0.365 | 0.1931 | 1.4 |
| 61 | 9.73 | 27.8 | 0.514 | 0.1975 | 2.6 |
| 62 | 9.93 | 27.5 | 0.380 | 0.2053 | 1.3 |
| 63 | 10.11 | 27.3 | 0.418 | 0.2265 | 1.8 |
| 64 | 10.24 | 27.2 | 0.445 | 0.2604 | 1.5 |
| 65 | 10.38 | 27.0 | 0.440 | 0.2737 | 1.4 |
| 66 | 10.51 | 26.9 | 0.520 | 0.2582 | 2.1 |
| 67 | 10.62 | 26.8 | 0.411 | 0.2816 | 1.2 |
| 68 | 10.76 | 26.6 | 0.564 | 0.3185 | 1.8 |
| 69 | 10.92 | 26.4 | 0.679 | 0.3217 | 2.6 |
| 70 | 11.03 | 26.3 | 0.686 | 0.3450 | 2.5 |
| 71 | 11.18 | 26.1 | 0.670 | 0.3641 | 2.1 |
| 72 | 11.34 | 25.9 | 0.706 | 0.3878 | 2.1 |
| 73 | 11.49 | 25.7 | 0.751 | 0.3943 | 2.5 |
| 74 | 11.70 | 25.5 | 0.380 | 0.3609 | 0.6 |
| 75 | 12.03 | 25.1 | 0.225 | 0.3635 | 0.2 |
| 76 | 12.83 | 24.1 | 0.353 | 0.3596 | 0.5 |
| 77 | 12.95 | 23.9 | 0.423 | 0.4787 | 0.6 |
| 78 | 14.48 | 22.0 | 0.164 | 0.3143 | 0.1 |
| 79 | 14.84 | 21.6 | 0.316 | 0.4297 | 0.3 |
| 80 | 15.27 | 21.0 | 0.622 | 0.4437 | 1.7 |
| 81 | 15.70 | 20.5 | 0.697 | 0.3989 | 2.1 |
| 82 | 15.95 | 20.2 | 0.841 | 0.4697 | 2.2 |
| 83 | 16.19 | 19.9 | 0.704 | 0.4781 | 1.4 |
| 84 | 16.50 | 19.5 | 0.529 | 0.5169 | 1.5 |
| 85 | 16.81 | 19.1 | 0.656 | 0.4390 | 1.4 |
| 86 | 17.00 | 18.9 | 0.530 | 0.3743 | 0.9 |
| 87 | 17.14 | 18.7 | 0.589 | 0.3718 | 1.2 |
| 88 | 17.42 | 18.4 | 0.554 | 0.3341 | 1.2 |
| 89 | 17.69 | 18.1 | 0.792 | 0.3661 | 3.1 |
| 90 | 17.94 | 17.8 | 0.885 | 0.3512 | 3.5 |
| 91 | 18.17 | 17.5 | 1.147 | 0.3175 | 5.1 |
| 92 | 18.37 | 17.2 | 0.743 | 0.3277 | 2.7 |
| 93 | 18.64 | 16.9 | 0.369 | 0.3583 | 0.7 |
| 94 | 18.82 | 16.7 | 0.790 | 0.3466 | 2.2 |
| 95 | 19.10 | 16.4 | 1.026 | 0.2897 | 4.2 |
| 96 | 19.34 | 16.1 | 1.186 | 0.2983 | 4.8 |
| 97 | 19.63 | 15.8 | 1.262 | 0.3623 | 4.5 |
| 98 | 19.84 | 15.5 | 1.409 | 0.3939 | 5.0 |
| 99 | 22.34 | 12.8 | 0.134 | 0.1128 | 0.2 |
| 100 | 22.65 | 12.5 | 0.343 | 0.0833 | 1.3 |
| 101 | 23.17 | 12.0 | 0.412 | 0.0797 | 1.7 |
| 102 | 23.33 | 11.8 | 0.359 | 0.0879 | 1.4 |

The heat capacity comes to 2.75 MJ/(m³ K), and the last column to 1.71 W/(m K). The mean mode moves at 0.59 km/s and has a width of 0.19 THz, against a mean spacing between branches of 23.51/102 = 0.23 THz. Weighted by the particle conductivity, the median speed is 2.22 km/s, the median lifetime 5.9 ps and the median mean free path 13 nm.

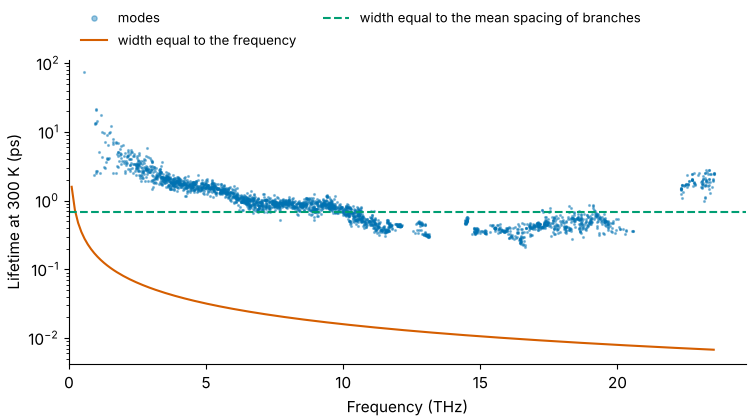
The lifetimes at 300 K of 2,500 modes of S61, picked at random from the mesh's distinct wave vectors. Modes below the dashed line overlap their neighbours, as do some above it where branches crowd. Below the solid line a mode would hardly oscillate, and none of those drawn lies there.

#### The conductivity

Conductivities are in W/(m K). x, y and z are the Cartesian axes in which the conventional cell's unit vectors are a = (−1.000, 0.000, −0.023), b = (−0.001, 1.000, −0.002), c = (0.000, 0.029, −1.000).

| T (K) | xx | yy | zz | yz | xz | xy | Mean as particles | Mean between branches | Mean in total | Width ÷ frequency, capped at 100%, mean by heat capacity |
| --- | --- | --- | --- | --- | --- | --- | --- | --- | --- | --- |
| 50 | 23.582 | 24.185 | 14.893 | −0.105 | 0.090 | 0.126 | 20.872 | 0.014 | 20.887 | 0.2% |
| 100 | 7.695 | 7.903 | 4.617 | −0.037 | 0.102 | 0.026 | 6.621 | 0.118 | 6.738 | 0.6% |
| 150 | 4.603 | 4.715 | 2.810 | −0.025 | 0.077 | 0.017 | 3.794 | 0.248 | 4.043 | 1.0% |
| 200 | 3.435 | 3.509 | 2.156 | −0.023 | 0.062 | 0.015 | 2.676 | 0.358 | 3.034 | 1.5% |
| 300 | 2.479 | 2.518 | 1.652 | −0.022 | 0.045 | 0.013 | 1.713 | 0.503 | 2.216 | 2.3% |
| 400 | 2.054 | 2.078 | 1.447 | −0.022 | 0.035 | 0.011 | 1.272 | 0.588 | 1.860 | 3.1% |
| 500 | 1.808 | 1.824 | 1.336 | −0.021 | 0.027 | 0.010 | 1.014 | 0.642 | 1.656 | 3.8% |
| 600 | 1.645 | 1.657 | 1.266 | −0.021 | 0.022 | 0.008 | 0.844 | 0.678 | 1.523 | 4.6% |
| 750 | 1.483 | 1.491 | 1.198 | −0.020 | 0.016 | 0.007 | 0.675 | 0.715 | 1.391 | 5.7% |
| 900 | 1.375 | 1.381 | 1.153 | −0.019 | 0.012 | 0.006 | 0.563 | 0.740 | 1.303 | 6.9% |

At 300 K the principal values are 1.65, 2.48 and 2.52, and the terms between branches give 23% of the mean. From 300 to 600 K the mean goes as T to the power −0.54, where particles with a classical heat capacity would give −1. The value at 50 K hangs on few modes, and is the least sure.

With the heat capacity C, the mean conductivity gives the diffusivity κ/C, which sets how fast a change of temperature spreads, and the effusivity √(κC), which sets how much heat a surface takes up.

| T (K) | κ (W/(m K)) | C (MJ/(m³ K)) | Diffusivity (mm²/s) | Effusivity (W √s/(m² K)) |
| --- | --- | --- | --- | --- |
| 100 | 6.74 | 1.22 | 5.54 | 2860 |
| 300 | 2.22 | 2.75 | 0.805 | 2470 |
| 600 | 1.52 | 3.24 | 0.470 | 2220 |

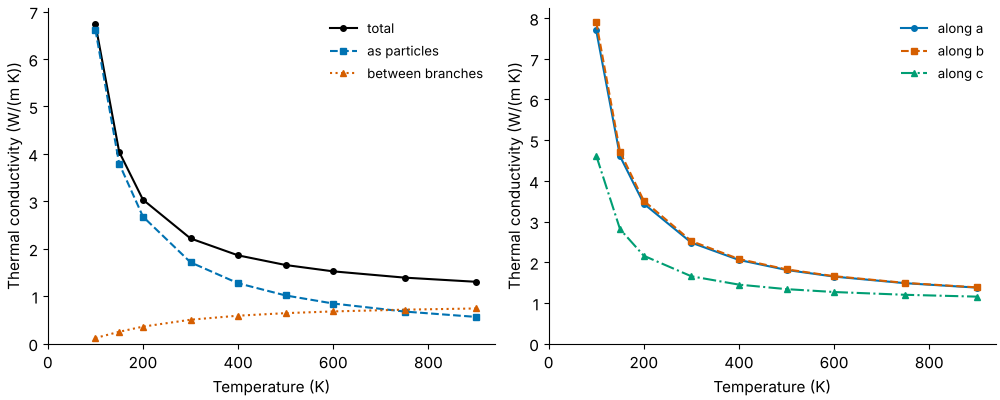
The lattice's thermal conductivity of S61, from the first run (on a mesh, with Lorentzian lines), as the mean over directions with its two parts (left), and in total along the conventional cell's axes (right).

#### Which phonons carry it

| Frequency (THz) | Particle conductivity at 300 K (mW/(m K)) |
| --- | --- |
| 0.00 to 1.18 | 453.0 |
| 1.18 to 2.35 | 728.8 |
| 2.35 to 3.53 | 300.0 |
| 3.53 to 4.70 | 55.6 |
| 4.70 to 5.88 | 32.9 |
| 5.88 to 7.05 | 23.8 |
| 7.05 to 8.23 | 16.0 |
| 8.23 to 9.40 | 17.3 |
| 9.40 to 10.58 | 14.7 |
| 10.58 to 11.76 | 15.0 |
| 11.76 to 12.93 | 1.2 |
| 12.93 to 14.11 | 0.3 |
| 14.11 to 15.28 | 1.3 |
| 15.28 to 16.46 | 6.7 |
| 16.46 to 17.63 | 8.4 |
| 17.63 to 18.81 | 15.0 |
| 18.81 to 19.99 | 16.8 |
| 19.99 to 21.16 | 1.8 |
| 21.16 to 22.34 | 0.1 |
| 22.34 to 23.51 | 4.5 |

| Mean free path up to (nm) | Share of the particle conductivity |
| --- | --- |
| 0.24 | 0.6% |
| 0.48 | 3.3% |
| 0.96 | 9.0% |
| 1.9 | 14.7% |
| 3.9 | 21.4% |
| 7.7 | 36.6% |
| 15 | 53.8% |
| 31 | 71.0% |
| 62 | 88.6% |
| 124 | 93.0% |

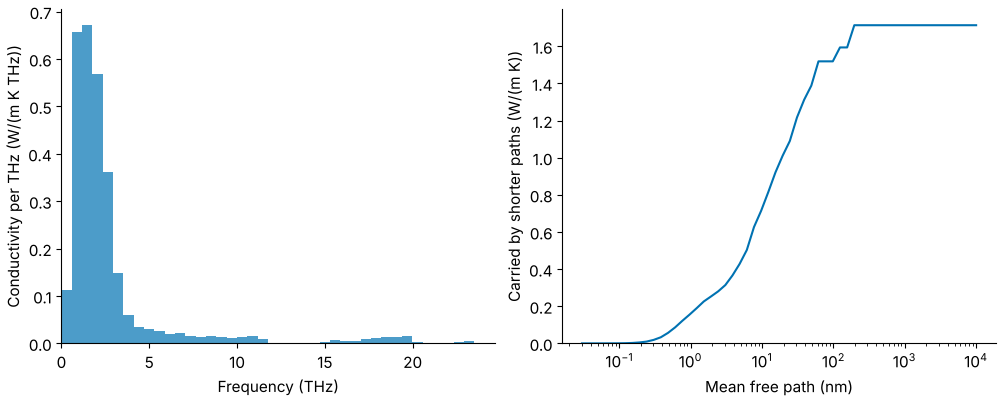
Which phonons of S61 carry the particle part of the conductivity at 300 K, by frequency (left) and accumulated over mean free path (right). Half of it comes from under 1.8 THz, and half from paths shorter than 13 nm.

Walls a distance L apart add a rate of about v/L to each mode. This is the mean conductivity with them, taking the terms between branches as unchanged, beside that of an isotopically pure crystal.

| T (K) | Large crystal | L = 10 nm | L = 30 nm | L = 100 nm | L = 1,000 nm | No isotopes |
| --- | --- | --- | --- | --- | --- | --- |
| 100 | 6.74 | 1.34 | 2.37 | 3.81 | 5.98 | 6.74 |
| 300 | 2.22 | 1.29 | 1.61 | 1.90 | 2.17 | 2.22 |
| 600 | 1.52 | 1.19 | 1.33 | 1.43 | 1.51 | 1.52 |

#### Convergence

At 300 K, as means over directions in W/(m K):

| Run | Wave vectors | Range of the constants (Å) | As particles | Between branches | Total |
| --- | --- | --- | --- | --- | --- |
| Main | 168 | 5.12 | 1.713 | 0.503 | 2.216 |
| Coarser mesh | 60 | 5.12 | 1.372 | 0.513 | 1.885 |
| Coarser mesh and shorter range | 60 | 4.20 | 1.295 | 0.517 | 1.811 |

The runs' differences give an error bar on the mean at 300 K. Where the finer mesh gives more, what a mesh misses is taken to go as its spacing.

| Source | Arithmetic | Change (W/(m K)) |
| --- | --- | --- |
| Mesh, carried on to an endless one | (2.216 − 1.885)/(∛(168/60) − 1) | 0.808 |
| Range of the constants | 1.811 − 1.885 | −0.074 |

The root of the sum of their squares is 0.811 W/(m K).

A finite mesh misses the longest sound waves, and relaxation times treat collisions that keep the crystal momentum as if they resisted the flow. Both tend to make the value too low, and leaving out four-phonon scattering and defects makes it too high.

### The polymorph's values

At 300 K the mean is 2.2 ± 0.8 W/(m K). That bar is the mean's alone, and covers the mesh and the range of the third-order constants, but those constants weren't tested against DFT for S61. It doesn't cover the harmonic supercell's size, four-phonon scattering, the shift of frequencies with temperature or defects, which may matter more.

At 300 K S61 conducts 2.48, 2.52 and 1.65 W/(m K) along its conventional axes a, b and c. Half of its particle part comes from mean free paths under 13 nm, and grains of 30 nm would bring the mean down to 1.61 W/(m K).

In S61 a coarser mesh changes the value at 300 K by −15%, so it isn't converged to better than that. The potential has no spins, so magnetic order, its heat capacity and its coupling to the lattice are left out. No separate long-range electric term is added to the phonons, so the splitting of longitudinal from transverse optical modes is missing at Γ and rough near it. The values are for a perfect crystal, and assume that the phase survives at each temperature.



## Inelastic neutron scattering of polymorph S61

The phonons here are calculated in the learned interatomic potential that was used for the structure search.

A neutron that creates a phonon loses that phonon's energy, so the scattering at each momentum transfer Q maps the spectrum. For one mode of angular frequency ω and eigenvector e, the strength is |Σ b·exp(−Q·U·Q/2)·(Q·e)/√m|²·(n + 1)·ħ/(2ω). Σ runs over the primitive cell's N atoms, b is the natural element's coherent scattering length in pymatgen's table, U the atom's mean square displacement, m its mass and n the mode's occupation. The dynamical matrix is taken at Q with the atoms' positions in its phases, so e already holds the phase factor through which the atoms interfere. S(Q, E) is the sum of the strengths in an energy bin, averaged over the directions of Q, and divided by N and by the bin's width. Modes under 0.1 THz are left out.

### Polymorph S61

The phonons are the learned potential's, from a supercell of 408 atoms. In each of 40 shells of Q, 0.25 1/Å thick, 100 vectors were drawn at random. The table gives S(Q, E) in thousandths of fm² per meV and atom, averaged over ranges of Q in 1/Å. Empty rows are skipped. Below the optical modes the scattering comes from few of the vectors, and is the least sure. Warming fills the low modes, but its thermal factor also weakens every one-phonon line, so the warm spectrum can lie under the cold one at high energies.

| Energy (meV) | 20 K, Q 0 to 2 | 20 K, Q 2 to 4 | 20 K, Q 4 to 6 | 20 K, Q 6 to 8 | 20 K, Q 8 to 10 | 300 K, Q 2 to 10 |
| --- | --- | --- | --- | --- | --- | --- |
| 0.0 to 2.5 | 0.1 | 2.2 | 6.6 | 10.3 | 24.4 | 65.9 |
| 2.5 to 5.1 | 0.3 | 10.2 | 28.9 | 49.1 | 66.0 | 144.7 |
| 5.1 to 7.6 | 0.4 | 15.4 | 36.1 | 52.8 | 82.7 | 125.6 |
| 7.6 to 10.1 | 0.7 | 28.4 | 60.6 | 108.3 | 142.0 | 177.6 |
| 10.1 to 12.6 | 0.9 | 32.6 | 70.7 | 124.7 | 177.2 | 173.8 |
| 12.6 to 15.2 | 1.2 | 36.3 | 85.1 | 138.9 | 199.7 | 169.2 |
| 15.2 to 17.7 | 1.4 | 35.5 | 82.2 | 136.4 | 205.0 | 148.9 |
| 17.7 to 20.2 | 1.3 | 24.7 | 58.0 | 100.7 | 142.1 | 96.5 |
| 20.2 to 22.8 | 1.4 | 21.8 | 49.4 | 86.6 | 121.4 | 76.0 |
| 22.8 to 25.3 | 2.1 | 21.8 | 54.0 | 95.5 | 129.4 | 75.6 |
| 25.3 to 27.8 | 1.9 | 16.8 | 42.1 | 73.2 | 104.7 | 55.6 |
| 27.8 to 30.3 | 2.2 | 16.9 | 42.2 | 74.2 | 105.5 | 53.8 |
| 30.3 to 32.9 | 2.4 | 14.7 | 38.2 | 68.7 | 97.0 | 46.5 |
| 32.9 to 35.4 | 2.4 | 12.8 | 33.7 | 58.1 | 86.7 | 39.7 |
| 35.4 to 37.9 | 2.7 | 12.1 | 31.9 | 56.5 | 84.3 | 37.2 |
| 37.9 to 40.4 | 3.5 | 13.4 | 36.1 | 65.0 | 98.6 | 41.9 |
| 40.4 to 43.0 | 2.6 | 8.2 | 23.1 | 44.6 | 62.1 | 26.6 |
| 43.0 to 45.5 | 2.8 | 8.7 | 23.9 | 42.8 | 66.1 | 27.7 |
| 45.5 to 48.0 | 2.0 | 6.5 | 17.8 | 30.7 | 49.8 | 20.5 |
| 48.0 to 50.6 | 1.1 | 3.6 | 10.6 | 18.4 | 28.1 | 11.6 |
| 50.6 to 53.1 | 0.2 | 1.0 | 3.1 | 6.3 | 9.4 | 3.8 |
| 53.1 to 55.6 | 0.3 | 2.4 | 6.2 | 10.9 | 16.3 | 7.1 |
| 58.1 to 60.7 | 0.2 | 1.9 | 4.9 | 9.0 | 12.2 | 5.2 |
| 60.7 to 63.2 | 0.2 | 2.7 | 7.2 | 14.3 | 20.3 | 8.5 |
| 63.2 to 65.7 | 0.2 | 2.5 | 7.0 | 11.7 | 18.8 | 7.5 |
| 65.7 to 68.3 | 0.4 | 4.3 | 10.9 | 19.0 | 26.7 | 11.4 |
| 68.3 to 70.8 | 0.4 | 3.3 | 8.5 | 16.3 | 22.0 | 9.4 |
| 70.8 to 73.3 | 0.5 | 3.3 | 8.6 | 15.4 | 23.4 | 9.4 |
| 73.3 to 75.8 | 0.6 | 3.2 | 8.3 | 14.6 | 23.0 | 9.0 |
| 75.8 to 78.4 | 0.9 | 3.6 | 9.5 | 18.2 | 27.0 | 10.6 |
| 78.4 to 80.9 | 0.6 | 2.4 | 6.3 | 11.5 | 16.9 | 6.8 |
| 80.9 to 83.4 | 0.4 | 1.5 | 4.2 | 8.4 | 10.5 | 4.5 |
| 83.4 to 86.0 | 0.1 | 0.2 | 0.6 | 1.4 | 1.6 | 0.7 |
| 91.0 to 93.5 | 0.3 | 1.3 | 3.9 | 7.1 | 10.1 | 3.4 |
| 93.5 to 96.1 | 0.2 | 1.3 | 4.0 | 6.7 | 10.2 | 3.6 |
| 96.1 to 98.6 | 0.2 | 0.9 | 2.7 | 4.3 | 6.8 | 2.4 |

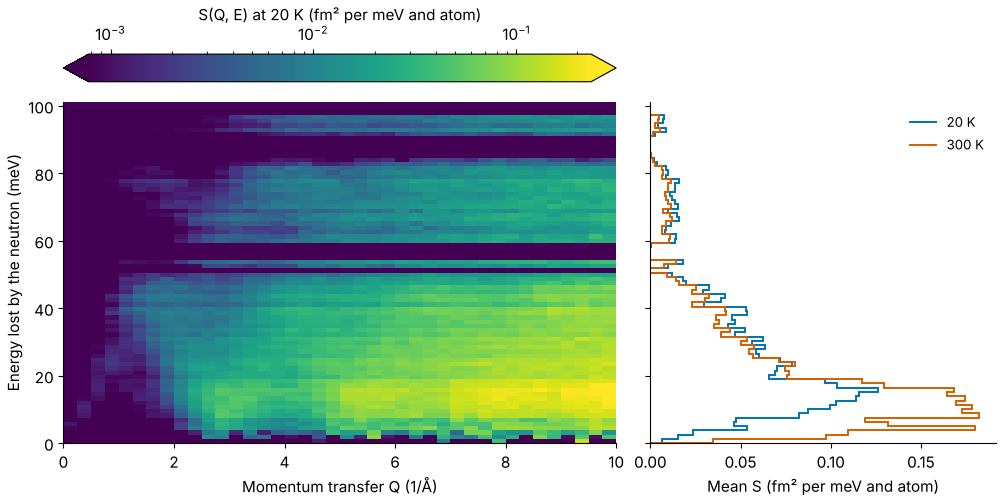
The coherent one-phonon scattering by a powder of S61 at 20 K (left, on a logarithmic scale), and its mean over Q from 2 to 10 1/Å at two temperatures (right). The speckle comes from sampling 100 vectors in each shell of Q.

These are the peaks of the mean spectrum at 20 K. A peak is a bin, 1.26 meV wide, that stands over three combined standard errors above the dip between it and any higher one. The search starts after the first bin that lies wholly above 0.1 THz, and at most the ten highest are listed.

| Energy (meV) | THz | S (fm² per meV and atom) | Standard error of S over ten batches of directions |
| --- | --- | --- | --- |
| 15.8 | 3.82 | 0.1260 | ±0.0022 |
| 23.4 | 5.65 | 0.0784 | ±0.0015 |
| 28.4 | 6.88 | 0.0633 | ±0.0009 |
| 31.0 | 7.49 | 0.0627 | ±0.0008 |
| 33.5 | 8.10 | 0.0524 | ±0.0007 |
| 38.6 | 9.32 | 0.0535 | ±0.0005 |
| 43.6 | 10.54 | 0.0416 | ±0.0005 |
| 46.1 | 11.16 | 0.0325 | ±0.0007 |
| 53.7 | 12.99 | 0.0179 | ±0.0005 |
| 66.4 | 16.05 | 0.0158 | ±0.0004 |

### Limits

The bars cover the sampling alone. Incoherent scattering, absorption, scattering by several phonons and the modes' widths are left out, as is which Q and E an instrument can reach. No separate long-range electric term is added to the phonons, so the splitting of longitudinal from transverse optical modes is missing at Γ and rough near it. The potential has no spins, and magnetic scattering is left out.

## Powder patterns and thermal motion of polymorph S61

DFT here is VASP in r²SCAN+rVV10.

The phonons here are calculated in the learned interatomic potential that was used for the structure search.

A powder pattern is how a laboratory would recognise the phase. The lines' places follow from the cell by Bragg's law, λ = 2d sin θ, and their strengths from the structure factor F = Σ f·exp(−2π² g·U·g)·exp(2πi g·r), summed over the atoms. Here g is the reciprocal vector of length 1/d, r an atom's place, U its tensor of mean square displacements, and f its scattering strength. For X-rays f starts at the atomic number and falls with sin θ/λ, and for neutrons it's a fixed length, which doesn't grow with the atomic number. Both come from standard tables for neutral, natural atoms. The wavelength is set to λ = 1.5406 Å (copper Kα₁) throughout.

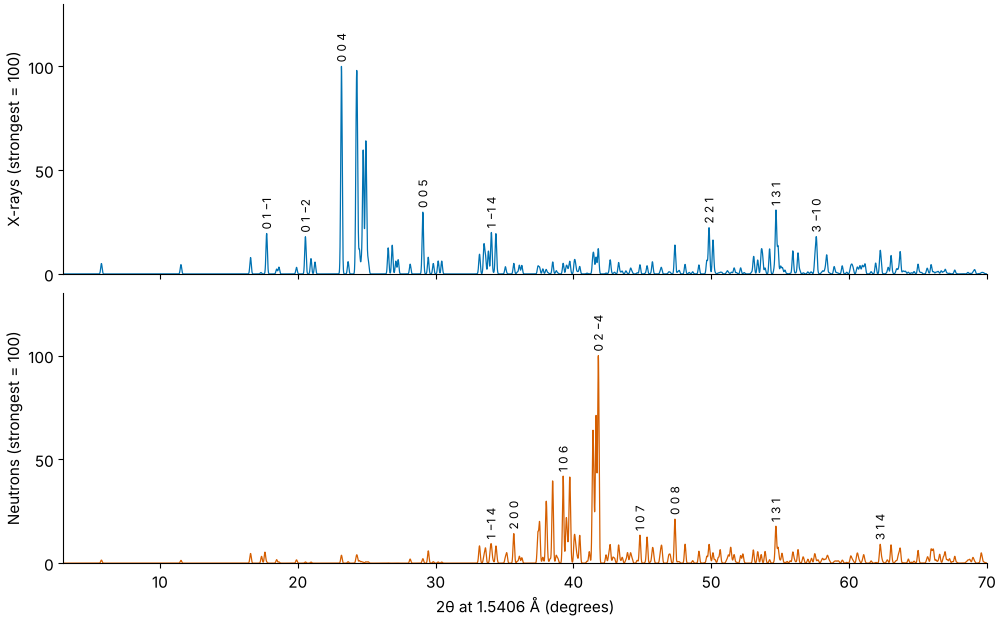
The calculated powder pattern of S61, for X-rays (top) and neutrons (bottom). Lines are given a full width of 0.12°, and some strong peaks are labelled, in the conventional cell of S61, by the reflection that adds the most at their top.

### Polymorph S61

DFT's static cell, in P1, has a = 4.983, b = 5.315 and c = 15.259 Å, with α = 88.3°, β = 89.1° and γ = 89.8°. The thermal strain comes from the learned potential's phonons in twelve strained cells. To first order it is the elastic compliance times Σ E·γ/V, where E is a mode's energy with its zero-point part, γ its Grüneisen tensor and V the volume. At 300 K that gives 0.94%, 0.59% and 0.60% along a, b and c. The cell then has a = 5.030, b = 5.346 and c = 15.351 Å, with α = 88.1°, β = 89.1° and γ = 89.8°, which is 2.1% larger in volume. The fractional coordinates are left as DFT's.

#### Thermal motion

An atom of mass m has U = Σ E·e·e*/(m·ω²), averaged over the mesh's wave vectors and summed over the branches, where E is a mode's energy with its zero-point part and e the atom's part of its eigenvector. These come from the learned potential's harmonic phonons, on a mesh of 12×12×4. A finite mesh misses a little of the longest waves' motion. At 300 K the distinct sites have the following, in Å², with B = 8π²U for the mean.

| Element and Wyckoff letter | x | y | z | Least U | Middle | Greatest | Mean U | B |
| --- | --- | --- | --- | --- | --- | --- | --- | --- |
| F a | 0.7428 | 0.3229 | 0.2880 | 0.0063 | 0.0108 | 0.0185 | 0.0119 | 0.94 |
| F a | 0.7548 | 0.4723 | 0.8094 | 0.0065 | 0.0143 | 0.0175 | 0.0128 | 1.01 |
| F a | 0.2742 | 0.2327 | 0.2369 | 0.0063 | 0.0141 | 0.0178 | 0.0127 | 1.00 |
| F a | 0.2767 | 0.3792 | 0.7579 | 0.0064 | 0.0118 | 0.0188 | 0.0123 | 0.97 |
| F a | 0.4601 | 0.8101 | 0.5024 | 0.0067 | 0.0109 | 0.0293 | 0.0156 | 1.23 |
| F a | 0.0712 | 0.1258 | 0.9065 | 0.0067 | 0.0139 | 0.0163 | 0.0123 | 0.97 |
| F a | 0.5760 | 0.5439 | 0.1483 | 0.0066 | 0.0135 | 0.0172 | 0.0124 | 0.98 |
| F a | 0.6564 | 0.2378 | 0.5112 | 0.0076 | 0.0189 | 0.0329 | 0.0198 | 1.56 |
| F a | 0.3292 | 0.5021 | 0.3783 | 0.0068 | 0.0121 | 0.0160 | 0.0117 | 0.92 |
| F a | 0.6442 | 0.2921 | 0.9971 | 0.0060 | 0.0121 | 0.0168 | 0.0116 | 0.92 |
| F a | 0.2880 | 0.8804 | 0.0488 | 0.0060 | 0.0123 | 0.0166 | 0.0116 | 0.92 |
| F a | 0.9578 | 0.8608 | 0.5468 | 0.0068 | 0.0102 | 0.0275 | 0.0149 | 1.17 |
| F a | 0.1549 | 0.4358 | 0.5329 | 0.0076 | 0.0181 | 0.0303 | 0.0187 | 1.47 |
| F a | 0.1621 | 0.4032 | 0.0506 | 0.0061 | 0.0121 | 0.0162 | 0.0115 | 0.91 |
| F a | 0.6312 | 0.9445 | 0.8147 | 0.0065 | 0.0126 | 0.0174 | 0.0122 | 0.96 |
| F a | 0.8128 | 0.1665 | 0.6671 | 0.0076 | 0.0135 | 0.0175 | 0.0129 | 1.02 |
| F a | 0.6269 | 0.8099 | 0.2835 | 0.0063 | 0.0132 | 0.0146 | 0.0114 | 0.90 |
| F a | 0.1100 | 0.9649 | 0.3808 | 0.0084 | 0.0118 | 0.0189 | 0.0130 | 1.03 |
| F a | 0.5923 | 0.7072 | 0.6688 | 0.0072 | 0.0101 | 0.0167 | 0.0113 | 0.90 |
| F a | 0.3447 | 0.6186 | 0.8973 | 0.0066 | 0.0133 | 0.0164 | 0.0121 | 0.96 |
| F a | 0.8624 | 0.0518 | 0.1411 | 0.0068 | 0.0143 | 0.0156 | 0.0123 | 0.97 |
| F a | 0.8389 | 0.5838 | 0.4166 | 0.0069 | 0.0156 | 0.0205 | 0.0143 | 1.13 |
| F a | 0.3267 | 0.0983 | 0.6295 | 0.0079 | 0.0133 | 0.0198 | 0.0137 | 1.08 |
| F a | 0.1569 | 0.6990 | 0.2316 | 0.0065 | 0.0122 | 0.0184 | 0.0124 | 0.98 |
| F a | 0.1544 | 0.8386 | 0.7617 | 0.0066 | 0.0131 | 0.0142 | 0.0113 | 0.89 |
| F a | 0.7692 | 0.7702 | 0.9960 | 0.0061 | 0.0122 | 0.0165 | 0.0116 | 0.91 |
| Mn a | 0.4579 | 0.6604 | 0.7841 | 0.0051 | 0.0056 | 0.0064 | 0.0057 | 0.45 |
| Mn a | 0.1292 | 0.6856 | 0.4603 | 0.0050 | 0.0060 | 0.0095 | 0.0068 | 0.54 |
| Mn a | 0.6238 | 0.9974 | 0.5867 | 0.0055 | 0.0062 | 0.0098 | 0.0072 | 0.57 |
| Mn a | 0.4658 | 0.5860 | 0.0228 | 0.0050 | 0.0055 | 0.0067 | 0.0058 | 0.45 |
| Mn a | 0.4548 | 0.5182 | 0.2610 | 0.0052 | 0.0054 | 0.0061 | 0.0056 | 0.44 |
| Co a | 0.9574 | 0.0136 | 0.2633 | 0.0061 | 0.0065 | 0.0084 | 0.0070 | 0.55 |
| Co a | 0.9661 | 0.0867 | 0.0237 | 0.0056 | 0.0060 | 0.0062 | 0.0060 | 0.47 |
| Co a | 0.9589 | 0.1562 | 0.7860 | 0.0061 | 0.0067 | 0.0084 | 0.0071 | 0.56 |

| T (K) | Mean U of F | Mean U of Mn | Mean U of Co |
| --- | --- | --- | --- |
| 0 | 0.0040 | 0.0015 | 0.0017 |
| 100 | 0.0057 | 0.0025 | 0.0027 |
| 200 | 0.0092 | 0.0043 | 0.0046 |
| 300 | 0.0130 | 0.0062 | 0.0067 |
| 400 | 0.0170 | 0.0081 | 0.0088 |
| 600 | 0.0250 | 0.0121 | 0.0130 |
| 900 | 0.0372 | 0.0180 | 0.0194 |

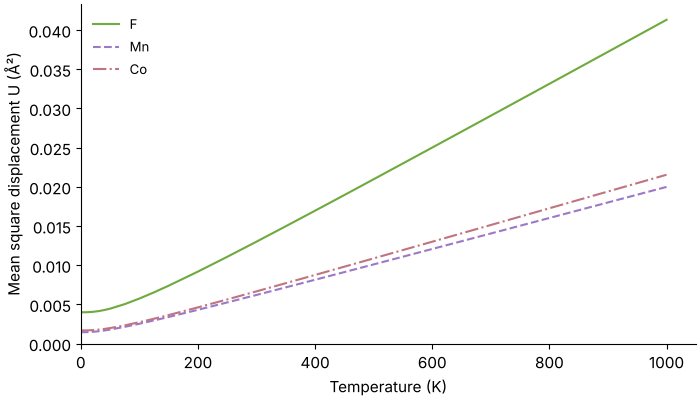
The harmonic mean square displacement along one direction in S61, averaged over directions and over each element's atoms. What remains at 0 K is zero-point motion.

#### The strongest X-ray line, worked through

For 0 0 4, d = 3.8353 Å, so 2θ = 23.17° and sin θ/λ = 0.1304 per Å. Each element's sum is over its atoms in the calculated cell of 34, and holds their phases and thermal factors.

| Element | f (electrons) | Sum, real part | Imaginary part |
| --- | --- | --- | --- |
| F | 7.87 | 2.850 | 1.762 |
| Mn | 21.48 | 2.408 | 1.536 |
| Co | 23.62 | 2.366 | 1.660 |

Adding f times each sum gives |F| = 155.9 electrons. The line's strength is |F|² times the number of equivalent reflections, 2, times the Lorentz and polarisation factor (1 + cos²2θ)/(sin²θ·cos θ) = 46.7. Neutrons have the same form without the factor 1 + cos²2θ.

#### Lines

From 2θ = 3.1° to 70°, 259 distinct reflections reach 1% of the strongest for X-rays or for neutrons. These are the 150 strongest. Reflections that overlap are listed apart.

| h k l | d (Å) | 2θ (°) | Equivalents | X-ray F (electrons) | X-ray strength (strongest = 100) | Neutron F (fm) | Neutron strength (strongest = 100) |
| --- | --- | --- | --- | --- | --- | --- | --- |
| 0 0 1 | 15.3411 | 5.76 | 2 | 8.5 | 5.0 | 2.4 | 2.1 |
| 0 0 2 | 7.6705 | 11.53 | 2 | 16.2 | 4.5 | 4.6 | 1.9 |
| 0 1 0 | 5.3432 | 16.58 | 2 | 31.0 | 7.9 | 12.3 | 6.6 |
| 0 1 1 | 5.0995 | 17.38 | 2 | 2.5 | 0.0 | 10.8 | 4.6 |
| 1 0 0 | 5.0291 | 17.62 | 2 | 2.4 | 0.0 | 13.9 | 7.5 |
| 0 1 −1 | 4.9940 | 17.75 | 2 | 52.2 | 19.5 | 4.2 | 0.7 |
| 1 0 −1 | 4.7580 | 18.63 | 2 | 22.6 | 3.3 | 4.9 | 0.8 |
| 0 1 −2 | 4.3168 | 20.56 | 2 | 58.3 | 17.9 | 5.4 | 0.8 |
| 1 0 2 | 4.2346 | 20.96 | 2 | 38.2 | 7.4 | 5.3 | 0.8 |
| 1 0 −2 | 4.1774 | 21.25 | 2 | 34.1 | 5.7 | 1.0 | 0.0 |
| 0 0 4 | 3.8353 | 23.17 | 2 | 155.9 | 100.0 | 15.5 | 5.4 |
| 0 1 3 | 3.7581 | 23.66 | 2 | 38.8 | 5.9 | 6.7 | 1.0 |
| 1 1 0 | 3.6670 | 24.25 | 2 | 128.4 | 61.6 | 12.9 | 3.5 |
| 1 −1 0 | 3.6573 | 24.32 | 2 | 125.5 | 58.6 | 13.2 | 3.6 |
| 0 1 −3 | 3.6339 | 24.48 | 2 | 55.7 | 11.4 | 9.1 | 1.7 |
| 1 0 3 | 3.6125 | 24.62 | 2 | 41.7 | 6.3 | 7.2 | 1.0 |
| 1 1 1 | 3.5941 | 24.75 | 2 | 128.7 | 59.3 | 5.8 | 0.7 |
| −1 1 1 | 3.5674 | 24.94 | 2 | 130.9 | 60.4 | 6.6 | 0.9 |
| 1 0 −3 | 3.5593 | 25.00 | 2 | 43.0 | 6.5 | 1.9 | 0.1 |
| 1 −1 1 | 3.5478 | 25.08 | 2 | 34.6 | 4.2 | 5.6 | 0.6 |
| 1 1 −1 | 3.5395 | 25.14 | 2 | 32.6 | 3.7 | 5.0 | 0.5 |
| 1 1 2 | 3.3529 | 26.56 | 2 | 63.8 | 12.6 | 2.8 | 0.1 |
| −1 1 2 | 3.3170 | 26.86 | 2 | 67.7 | 13.8 | 1.5 | 0.0 |
| 1 −1 2 | 3.2857 | 27.12 | 2 | 45.6 | 6.1 | 1.5 | 0.0 |
| 1 1 −2 | 3.2656 | 27.29 | 2 | 48.5 | 6.9 | 3.1 | 0.2 |
| 0 1 4 | 3.1666 | 28.16 | 2 | 41.6 | 4.7 | 13.4 | 2.8 |
| 1 0 4 | 3.0717 | 29.05 | 2 | 36.6 | 3.4 | 7.3 | 0.8 |
| 0 0 5 | 3.0682 | 29.08 | 2 | 94.7 | 22.9 | 0.2 | 0.0 |
| 0 1 −4 | 3.0672 | 29.09 | 2 | 40.7 | 4.2 | 13.0 | 2.5 |
| 1 1 3 | 3.0290 | 29.47 | 2 | 46.0 | 5.2 | 5.4 | 0.4 |
| 1 0 −4 | 3.0281 | 29.47 | 2 | 33.8 | 2.8 | 23.7 | 8.0 |
| −1 1 3 | 2.9921 | 29.84 | 2 | 45.7 | 5.0 | 8.4 | 1.0 |
| 1 −1 3 | 2.9577 | 30.19 | 2 | 51.6 | 6.3 | 7.6 | 0.8 |
| 1 1 −3 | 2.9333 | 30.45 | 2 | 51.8 | 6.2 | 7.5 | 0.8 |
| 1 1 4 | 2.6965 | 33.20 | 2 | 65.7 | 8.3 | 29.1 | 9.6 |
| 0 2 0 | 2.6716 | 33.52 | 2 | 85.6 | 13.7 | 21.5 | 5.2 |
| −1 1 4 | 2.6631 | 33.63 | 2 | 65.7 | 8.0 | 29.8 | 9.9 |
| 0 2 1 | 2.6471 | 33.84 | 2 | 77.3 | 11.0 | 1.3 | 0.0 |
| 1 0 5 | 2.6367 | 33.97 | 2 | 23.1 | 1.0 | 25.4 | 7.1 |
| 1 −1 4 | 2.6308 | 34.05 | 2 | 104.1 | 19.6 | 31.0 | 10.4 |
| 1 1 −4 | 2.6067 | 34.38 | 2 | 103.4 | 19.0 | 30.9 | 10.2 |
| 0 0 6 | 2.5568 | 35.07 | 2 | 45.1 | 3.5 | 18.4 | 3.5 |
| 0 2 2 | 2.5497 | 35.17 | 2 | 11.6 | 0.2 | 25.4 | 6.6 |
| 2 0 0 | 2.5145 | 35.68 | 2 | 55.8 | 5.1 | 44.9 | 20.2 |
| 2 0 1 | 2.4873 | 36.08 | 2 | 51.4 | 4.2 | 22.0 | 4.7 |
| 2 0 −1 | 2.4756 | 36.26 | 2 | 51.0 | 4.1 | 19.5 | 3.7 |
| 0 2 3 | 2.4013 | 37.42 | 2 | 29.6 | 1.3 | 40.4 | 14.9 |
| 2 0 2 | 2.4000 | 37.44 | 2 | 40.4 | 2.4 | 23.8 | 5.2 |
| 1 1 5 | 2.3934 | 37.55 | 2 | 45.4 | 3.0 | 54.6 | 27.1 |
| 2 0 −2 | 2.3790 | 37.78 | 2 | 41.1 | 2.4 | 21.1 | 4.0 |
| −1 1 5 | 2.3649 | 38.02 | 2 | 38.5 | 2.1 | 58.8 | 30.8 |
| 1 2 0 | 2.3620 | 38.07 | 2 | 7.8 | 0.1 | 42.4 | 15.9 |
| −1 2 1 | 2.3374 | 38.48 | 2 | 14.6 | 0.3 | 49.4 | 21.3 |
| 0 1 6 | 2.3372 | 38.49 | 2 | 19.5 | 0.5 | 21.4 | 4.0 |
| 1 −1 5 | 2.3366 | 38.50 | 2 | 24.3 | 0.8 | 20.4 | 3.6 |
| 0 2 −3 | 2.3359 | 38.51 | 2 | 55.2 | 4.2 | 57.8 | 29.1 |
| 1 2 −1 | 2.3217 | 38.75 | 2 | 23.2 | 0.7 | 19.8 | 3.4 |
| 1 0 6 | 2.2930 | 39.26 | 2 | 62.2 | 5.1 | 84.1 | 59.5 |
| 1 2 2 | 2.2810 | 39.47 | 2 | 43.1 | 2.4 | 53.4 | 23.7 |
| 2 1 0 | 2.2775 | 39.54 | 2 | 43.7 | 2.5 | 37.2 | 11.5 |
| 2 −1 0 | 2.2729 | 39.62 | 2 | 26.8 | 0.9 | 25.3 | 5.3 |
| −1 2 2 | 2.2673 | 39.72 | 2 | 41.0 | 2.2 | 50.3 | 20.8 |
| 1 0 −6 | 2.2657 | 39.75 | 2 | 53.0 | 3.6 | 68.3 | 38.3 |
| −2 1 1 | 2.2486 | 40.07 | 2 | 33.4 | 1.4 | 33.8 | 9.3 |
| 2 −1 1 | 2.2480 | 40.08 | 2 | 57.6 | 4.2 | 30.7 | 7.6 |
| 2 1 −1 | 2.2438 | 40.16 | 2 | 49.8 | 3.1 | 27.0 | 5.9 |
| 2 0 −3 | 2.2434 | 40.16 | 2 | 24.9 | 0.8 | 23.1 | 4.3 |
| 1 −2 2 | 2.2386 | 40.25 | 2 | 21.6 | 0.6 | 23.0 | 4.3 |
| 0 2 4 | 2.2276 | 40.46 | 2 | 53.7 | 3.6 | 48.8 | 19.0 |
| 0 0 7 | 2.1916 | 41.16 | 2 | 6.9 | 0.1 | 31.9 | 7.9 |
| 2 −1 2 | 2.1787 | 41.41 | 2 | 73.1 | 6.3 | 98.8 | 74.5 |
| 1 2 3 | 2.1749 | 41.49 | 2 | 78.8 | 7.3 | 68.2 | 35.4 |
| 2 1 −2 | 2.1669 | 41.65 | 2 | 83.0 | 8.0 | 115.0 | 100.0 |
| −1 2 3 | 2.1591 | 41.80 | 2 | 83.2 | 8.0 | 80.1 | 48.1 |
| 0 2 −4 | 2.1584 | 41.82 | 2 | 60.9 | 4.3 | 112.3 | 94.7 |
| 1 1 6 | 2.1315 | 42.37 | 2 | 20.1 | 0.5 | 27.7 | 5.6 |
| 1 −2 3 | 2.1222 | 42.57 | 2 | 19.9 | 0.4 | 26.3 | 5.0 |
| 2 0 4 | 2.1173 | 42.67 | 2 | 74.4 | 6.1 | 40.0 | 11.6 |
| −1 1 6 | 2.1077 | 42.87 | 2 | 12.9 | 0.2 | 23.2 | 3.9 |
| 2 0 −4 | 2.0887 | 43.28 | 2 | 71.5 | 5.4 | 41.7 | 12.3 |
| 2 1 −3 | 2.0594 | 43.93 | 2 | 13.5 | 0.2 | 32.1 | 7.1 |
| 0 2 5 | 2.0493 | 44.16 | 2 | 50.0 | 2.5 | 28.2 | 5.4 |
| 1 0 7 | 2.0201 | 44.83 | 2 | 67.0 | 4.4 | 53.7 | 19.1 |
| 1 0 −7 | 1.9983 | 45.35 | 2 | 64.1 | 3.9 | 52.3 | 17.8 |
| 2 1 4 | 1.9826 | 45.73 | 2 | 36.2 | 1.2 | 22.6 | 3.3 |
| 0 2 −5 | 1.9821 | 45.74 | 2 | 70.1 | 4.6 | 29.1 | 5.4 |
| 1 2 −4 | 1.9790 | 45.81 | 2 | 9.9 | 0.1 | 29.2 | 5.5 |
| 2 0 5 | 1.9591 | 46.31 | 2 | 32.2 | 0.9 | 30.0 | 5.7 |
| −2 1 4 | 1.9561 | 46.38 | 2 | 53.4 | 2.6 | 27.8 | 4.8 |
| 2 −1 4 | 1.9545 | 46.42 | 2 | 20.9 | 0.4 | 34.3 | 7.3 |
| 2 1 −4 | 1.9348 | 46.92 | 2 | 32.2 | 0.9 | 28.4 | 5.0 |
| 2 0 −5 | 1.9309 | 47.02 | 2 | 28.4 | 0.7 | 29.5 | 5.3 |
| 0 0 8 | 1.9176 | 47.37 | 2 | 126.6 | 13.9 | 70.6 | 30.1 |
| −1 2 5 | 1.8899 | 48.11 | 2 | 60.7 | 3.1 | 43.8 | 11.3 |
| 2 1 5 | 1.8536 | 49.11 | 2 | 62.4 | 3.1 | 34.3 | 6.7 |
| 2 2 0 | 1.8335 | 49.69 | 2 | 90.4 | 6.4 | 28.8 | 4.6 |
| 2 −2 0 | 1.8286 | 49.83 | 2 | 92.6 | 6.7 | 28.9 | 4.6 |
| 2 2 1 | 1.8278 | 49.85 | 2 | 136.8 | 14.5 | 35.4 | 7.0 |
| −2 2 1 | 1.8184 | 50.13 | 2 | 134.5 | 13.8 | 35.8 | 7.0 |
| 0 2 −6 | 1.8169 | 50.17 | 2 | 66.6 | 3.4 | 4.4 | 0.1 |
| 1 0 8 | 1.8007 | 50.65 | 2 | 32.4 | 0.8 | 41.0 | 9.1 |
| 0 3 0 | 1.7811 | 51.25 | 2 | 16.9 | 0.2 | 26.7 | 3.8 |
| 0 3 1 | 1.7760 | 51.41 | 2 | 9.2 | 0.1 | 42.1 | 9.3 |
| 1 2 6 | 1.7676 | 51.67 | 2 | 62.2 | 2.8 | 31.9 | 5.3 |
| −1 2 6 | 1.7529 | 52.14 | 2 | 64.7 | 2.9 | 31.6 | 5.1 |
| 0 3 2 | 1.7479 | 52.30 | 2 | 5.6 | 0.0 | 34.9 | 6.2 |
| 2 1 6 | 1.7246 | 53.06 | 2 | 73.1 | 3.6 | 41.7 | 8.7 |
| 1 1 8 | 1.7235 | 53.10 | 2 | 82.4 | 4.6 | 8.1 | 0.3 |
| 2 −2 3 | 1.7152 | 53.37 | 2 | 99.1 | 6.5 | 37.9 | 7.1 |
| 2 2 −3 | 1.7076 | 53.63 | 2 | 92.5 | 5.6 | 33.7 | 5.6 |
| −1 1 8 | 1.7069 | 53.65 | 2 | 86.8 | 4.9 | 7.7 | 0.3 |
| 0 0 9 | 1.7046 | 53.73 | 2 | 105.4 | 7.3 | 3.1 | 0.0 |
| −2 1 6 | 1.6995 | 53.91 | 2 | 65.5 | 2.8 | 31.9 | 4.9 |
| 1 −1 8 | 1.6899 | 54.24 | 2 | 137.5 | 12.1 | 22.1 | 2.4 |
| 1 3 1 | 1.6770 | 54.69 | 2 | 152.0 | 14.5 | 56.8 | 15.4 |
| 1 1 −8 | 1.6761 | 54.72 | 2 | 145.5 | 13.3 | 34.0 | 5.5 |
| −1 3 1 | 1.6724 | 54.85 | 2 | 144.4 | 13.0 | 46.8 | 10.4 |
| 0 2 −7 | 1.6671 | 55.04 | 2 | 75.8 | 3.6 | 8.5 | 0.3 |
| 0 3 −3 | 1.6647 | 55.13 | 2 | 14.9 | 0.1 | 28.4 | 3.8 |
| 2 −2 4 | 1.6428 | 55.92 | 2 | 131.7 | 10.3 | 33.7 | 5.2 |
| 2 2 −4 | 1.6328 | 56.30 | 2 | 123.8 | 9.0 | 24.0 | 2.6 |
| 3 0 −2 | 1.6327 | 56.30 | 2 | 42.8 | 1.1 | 38.2 | 6.6 |
| 2 1 7 | 1.6016 | 57.50 | 2 | 18.2 | 0.2 | 32.1 | 4.5 |
| 3 1 0 | 1.6007 | 57.53 | 2 | 111.1 | 6.9 | 13.5 | 0.8 |
| 3 −1 0 | 1.5983 | 57.63 | 2 | 125.6 | 8.8 | 8.9 | 0.3 |
| 2 2 5 | 1.5979 | 57.64 | 2 | 118.5 | 7.8 | 11.4 | 0.6 |
| −2 2 5 | 1.5793 | 58.38 | 2 | 103.4 | 5.8 | 6.3 | 0.2 |
| −1 1 9 | 1.5523 | 59.50 | 2 | 80.1 | 3.3 | 12.0 | 0.6 |
| 1 −1 9 | 1.5378 | 60.12 | 2 | 61.3 | 1.9 | 30.0 | 3.7 |
| 2 0 8 | 1.5358 | 60.20 | 2 | 85.0 | 3.6 | 23.7 | 2.3 |
| 3 0 −4 | 1.5277 | 60.56 | 2 | 38.2 | 0.7 | 29.3 | 3.5 |
| 1 1 −9 | 1.5261 | 60.63 | 2 | 65.7 | 2.1 | 35.7 | 5.2 |
| 1 −3 4 | 1.5221 | 60.81 | 2 | 83.8 | 3.5 | 7.8 | 0.2 |
| 1 2 8 | 1.5162 | 61.07 | 2 | 55.8 | 1.5 | 35.8 | 5.1 |
| 2 0 −8 | 1.5140 | 61.16 | 2 | 96.3 | 4.5 | 9.4 | 0.4 |
| 1 3 5 | 1.4971 | 61.93 | 2 | 104.6 | 5.2 | 8.2 | 0.3 |
| 3 1 4 | 1.4901 | 62.26 | 2 | 139.0 | 9.0 | 55.2 | 11.9 |
| −1 3 5 | 1.4887 | 62.32 | 2 | 96.1 | 4.3 | 20.9 | 1.7 |
| −3 1 4 | 1.4732 | 63.05 | 2 | 132.1 | 7.9 | 49.8 | 9.5 |
| 1 0 −10 | 1.4613 | 63.62 | 2 | 49.4 | 1.1 | 30.6 | 3.5 |
| 0 2 9 | 1.4594 | 63.72 | 2 | 153.5 | 10.5 | 50.2 | 9.5 |
| 3 1 5 | 1.4335 | 65.01 | 2 | 102.5 | 4.5 | 47.1 | 8.1 |
| −3 1 5 | 1.4151 | 65.96 | 2 | 103.9 | 4.5 | 48.9 | 8.6 |
| 2 3 3 | 1.4131 | 66.06 | 2 | 19.5 | 0.2 | 36.3 | 4.7 |
| 3 −2 1 | 1.4116 | 66.15 | 2 | 31.8 | 0.4 | 30.2 | 3.3 |
| −2 3 3 | 1.4034 | 66.58 | 2 | 14.2 | 0.1 | 40.9 | 5.9 |
| 1 1 −10 | 1.3985 | 66.85 | 2 | 50.2 | 1.0 | 33.2 | 3.9 |
| −1 2 9 | 1.3963 | 66.96 | 2 | 42.6 | 0.7 | 38.8 | 5.3 |
| 2 2 −7 | 1.3834 | 67.67 | 2 | 67.4 | 1.8 | 31.3 | 3.4 |
| 0 2 10 | 1.3501 | 69.58 | 2 | 28.4 | 0.3 | 36.2 | 4.4 |

### Limits

Texture, absorption, anomalous scattering and diffuse scattering are left out. The neutron pattern is the nuclei's alone, with no magnetic lines. No separate long-range electric term is added to the phonons, so the splitting of longitudinal from transverse optical modes is missing at Γ and rough near it. Fluorescence from Co and Mn would raise the background at this wavelength (copper Kα₁).

## Local structure and the atoms' vibrations of polymorph S61

The phonons here are calculated in the learned interatomic potential that was used for the structure search.

Total scattering and X-ray absorption fine structure see distances between atoms, blurred by vibration. Neighbours tend to move together, so the blur is less than their separate motions would give. For two atoms joined by the unit vector d, the mean square relative displacement is σ² = d·U₁·d + d·U₂·d − 2⟨(d·u₁)(d·u₂)⟩, where U is an atom's own mean square displacement and the last term is summed over all the phonons with their phases.

### Polymorph S61

The phonons are the learned potential's, from a supercell of 408 atoms and a mesh of 12×12×4 wave vectors. Distances are those of its static structure, with no thermal expansion.

#### Near contacts

Each row is a set of contacts that symmetry makes equal, in the first shell of its two elements. Two elements are listed if their shortest distance is within 1.25 times the larger of their nearest-neighbour distances. A shell ends at the widest gap in their distances that begins within 1.35 times the shortest. σ² is in Å². The last column is the share of the two atoms' separate motion at 300 K that their moving together removes.

| Pair | Length (Å) | In the primitive cell | σ² at 20 K | σ² at 100 K | σ² at 200 K | σ² at 300 K | σ² at 450 K | σ² at 600 K | Correlation |
| --- | --- | --- | --- | --- | --- | --- | --- | --- | --- |
| Mn–F | 1.694 | 1 | 0.0016 | 0.0016 | 0.0016 | 0.0017 | 0.0019 | 0.0022 | 89% |
| Mn–F | 1.697 | 1 | 0.0016 | 0.0016 | 0.0016 | 0.0017 | 0.0019 | 0.0023 | 89% |
| Mn–F | 1.697 | 1 | 0.0016 | 0.0016 | 0.0016 | 0.0017 | 0.0019 | 0.0022 | 87% |
| Mn–F | 1.705 | 1 | 0.0016 | 0.0016 | 0.0016 | 0.0017 | 0.0020 | 0.0023 | 89% |
| Mn–F | 1.784 | 1 | 0.0020 | 0.0020 | 0.0020 | 0.0022 | 0.0027 | 0.0033 | 82% |
| Mn–F | 1.794 | 1 | 0.0020 | 0.0020 | 0.0021 | 0.0023 | 0.0028 | 0.0034 | 82% |
| Mn–F | 1.797 | 1 | 0.0020 | 0.0020 | 0.0021 | 0.0023 | 0.0028 | 0.0034 | 80% |
| Mn–F | 1.798 | 1 | 0.0020 | 0.0020 | 0.0021 | 0.0023 | 0.0028 | 0.0034 | 81% |
| Mn–F | 1.800 | 1 | 0.0020 | 0.0020 | 0.0021 | 0.0024 | 0.0029 | 0.0035 | 80% |
| Mn–F | 1.802 | 1 | 0.0021 | 0.0021 | 0.0022 | 0.0024 | 0.0029 | 0.0036 | 80% |
| Mn–F | 1.802 | 1 | 0.0020 | 0.0020 | 0.0021 | 0.0024 | 0.0029 | 0.0035 | 80% |
| Mn–F | 1.804 | 1 | 0.0021 | 0.0021 | 0.0022 | 0.0024 | 0.0029 | 0.0035 | 84% |
| Mn–F | 1.806 | 1 | 0.0021 | 0.0021 | 0.0022 | 0.0024 | 0.0029 | 0.0035 | 80% |
| Mn–F | 1.807 | 1 | 0.0021 | 0.0021 | 0.0022 | 0.0024 | 0.0029 | 0.0036 | 80% |
| Mn–F | 1.809 | 1 | 0.0021 | 0.0021 | 0.0022 | 0.0024 | 0.0030 | 0.0036 | 81% |
| Mn–F | 1.822 | 1 | 0.0021 | 0.0021 | 0.0023 | 0.0025 | 0.0031 | 0.0038 | 82% |
| Mn–F | 1.842 | 1 | 0.0022 | 0.0022 | 0.0024 | 0.0027 | 0.0033 | 0.0041 | 82% |
| Mn–F | 1.845 | 1 | 0.0023 | 0.0023 | 0.0024 | 0.0028 | 0.0035 | 0.0043 | 76% |
| Mn–F | 1.846 | 1 | 0.0023 | 0.0023 | 0.0025 | 0.0028 | 0.0035 | 0.0044 | 76% |
| Mn–F | 1.847 | 1 | 0.0023 | 0.0023 | 0.0025 | 0.0028 | 0.0036 | 0.0044 | 76% |
| Mn–F | 1.848 | 1 | 0.0023 | 0.0023 | 0.0025 | 0.0028 | 0.0036 | 0.0044 | 76% |
| Mn–F | 1.852 | 1 | 0.0023 | 0.0024 | 0.0025 | 0.0029 | 0.0036 | 0.0045 | 78% |
| Mn–F | 1.853 | 1 | 0.0023 | 0.0023 | 0.0025 | 0.0028 | 0.0036 | 0.0044 | 78% |
| Mn–F | 1.873 | 1 | 0.0024 | 0.0024 | 0.0025 | 0.0029 | 0.0037 | 0.0045 | 82% |
| Mn–F | 1.890 | 1 | 0.0025 | 0.0025 | 0.0028 | 0.0033 | 0.0043 | 0.0053 | 77% |
| Mn–F | 1.914 | 1 | 0.0025 | 0.0025 | 0.0028 | 0.0033 | 0.0043 | 0.0053 | 75% |
| Mn–F | 1.923 | 1 | 0.0025 | 0.0025 | 0.0028 | 0.0034 | 0.0044 | 0.0055 | 78% |
| Mn–F | 1.980 | 1 | 0.0030 | 0.0031 | 0.0036 | 0.0045 | 0.0060 | 0.0076 | 72% |
| Mn–F | 2.074 | 1 | 0.0033 | 0.0036 | 0.0044 | 0.0057 | 0.0078 | 0.0101 | 61% |
| Mn–F | 2.083 | 1 | 0.0034 | 0.0036 | 0.0046 | 0.0059 | 0.0081 | 0.0105 | 60% |
| Co–F | 1.807 | 1 | 0.0021 | 0.0022 | 0.0023 | 0.0026 | 0.0032 | 0.0039 | 80% |
| Co–F | 1.818 | 1 | 0.0022 | 0.0022 | 0.0024 | 0.0027 | 0.0033 | 0.0041 | 79% |
| Co–F | 1.964 | 1 | 0.0029 | 0.0030 | 0.0035 | 0.0043 | 0.0058 | 0.0074 | 66% |
| Co–F | 1.964 | 1 | 0.0029 | 0.0030 | 0.0035 | 0.0043 | 0.0058 | 0.0074 | 66% |
| Co–F | 1.972 | 1 | 0.0030 | 0.0031 | 0.0036 | 0.0045 | 0.0061 | 0.0077 | 64% |
| Co–F | 1.975 | 1 | 0.0030 | 0.0031 | 0.0037 | 0.0046 | 0.0061 | 0.0078 | 64% |
| Co–F | 1.990 | 1 | 0.0030 | 0.0032 | 0.0038 | 0.0048 | 0.0066 | 0.0084 | 69% |
| Co–F | 1.995 | 1 | 0.0033 | 0.0034 | 0.0041 | 0.0052 | 0.0070 | 0.0090 | 70% |
| Co–F | 2.000 | 1 | 0.0031 | 0.0033 | 0.0041 | 0.0052 | 0.0070 | 0.0090 | 66% |
| Co–F | 2.004 | 1 | 0.0031 | 0.0033 | 0.0041 | 0.0051 | 0.0070 | 0.0090 | 64% |
| Co–F | 2.006 | 1 | 0.0031 | 0.0033 | 0.0040 | 0.0051 | 0.0069 | 0.0089 | 64% |
| Co–F | 2.007 | 1 | 0.0031 | 0.0033 | 0.0041 | 0.0052 | 0.0071 | 0.0091 | 65% |
| Co–F | 2.011 | 1 | 0.0032 | 0.0034 | 0.0042 | 0.0053 | 0.0073 | 0.0094 | 64% |
| Co–F | 2.014 | 1 | 0.0032 | 0.0034 | 0.0042 | 0.0054 | 0.0073 | 0.0094 | 59% |
| Co–F | 2.023 | 1 | 0.0032 | 0.0034 | 0.0043 | 0.0054 | 0.0074 | 0.0096 | 63% |
| Co–F | 2.031 | 1 | 0.0034 | 0.0036 | 0.0046 | 0.0059 | 0.0082 | 0.0106 | 59% |
| Co–F | 2.032 | 1 | 0.0033 | 0.0035 | 0.0044 | 0.0057 | 0.0078 | 0.0101 | 61% |
| Co–F | 2.038 | 1 | 0.0034 | 0.0037 | 0.0048 | 0.0062 | 0.0086 | 0.0112 | 61% |

Where a shell is narrow, a measurement sees its thermal σ² and the static variance of its lengths added together. By kind, and split at any gap of over 0.2 Å, these are:

| Pair | Contacts in the primitive cell | Mean length (Å) | Static variance (Å²) | Thermal σ² at 20 K (Å²) | At 300 K | Range of lengths (Å) | Range of σ² at 300 K |
| --- | --- | --- | --- | --- | --- | --- | --- |
| Mn–F | 30 | 1.836 | 0.0083 | 0.0022 | 0.0028 | 1.694 to 2.083 | 0.0017 to 0.0059 |
| Co–F | 18 | 1.981 | 0.0040 | 0.0030 | 0.0049 | 1.807 to 2.038 | 0.0026 to 0.0062 |

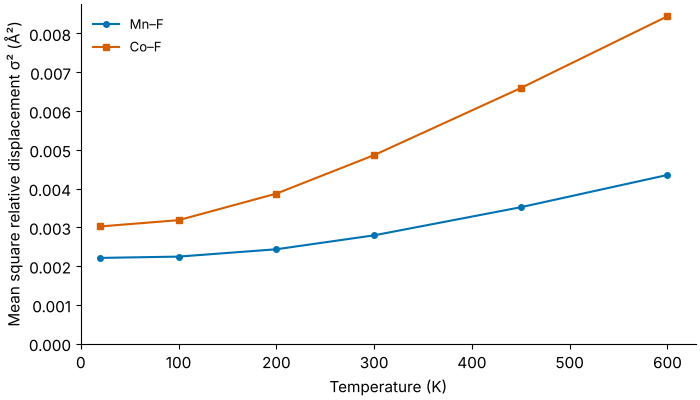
The mean σ² of each kind of near contact in S61. A stiff bond has a small value that rises slowly.

#### Pair distribution

Every pair within 13.5 Å adds a Gaussian of variance σ² at its distance. With ρᵢⱼ(r) the pairs of two elements per Å and per atom, each counted from both of its atoms, ρ the atoms per Å³ and w an element's weight, G(r) = Σ wᵢ·wⱼ·ρᵢⱼ(r)/(⟨w⟩²·r) − 4πr·ρ. Here ρ = 1/11.999. For X-rays w is taken as the atomic number, and for neutrons it is the natural element's scattering length in pymatgen's table. That length is negative for Mn, whose pairs with the other elements give negative peaks. At 300 K, in 1/Å²:

| r (Å) | X-rays | neutrons |
| --- | --- | --- |
| 1.20 | −1.26 | −1.26 |
| 1.30 | −1.36 | −1.36 |
| 1.40 | −1.47 | −1.47 |
| 1.50 | −1.57 | −1.57 |
| 1.60 | −1.56 | −1.79 |
| 1.70 | 0.67 | −4.07 |
| 1.80 | 5.10 | −7.47 |
| 1.90 | 2.91 | −4.06 |
| 2.00 | 2.30 | −0.65 |
| 2.10 | −0.34 | −1.74 |
| 2.20 | −2.06 | −2.27 |
| 2.30 | −2.24 | −1.75 |
| 2.40 | −1.60 | 1.25 |
| 2.50 | −0.30 | 6.98 |
| 2.60 | 0.09 | 8.92 |
| 2.70 | −0.51 | 6.79 |
| 2.80 | −1.13 | 4.52 |
| 2.90 | −1.68 | 2.42 |
| 3.00 | −2.11 | 0.64 |
| 3.10 | −2.34 | −0.50 |
| 3.20 | −2.47 | −1.06 |
| 3.30 | −2.41 | −1.33 |
| 3.40 | −1.84 | −1.74 |
| 3.50 | 0.79 | −1.90 |
| 3.60 | 6.39 | −1.03 |
| 3.70 | 5.78 | −2.42 |
| 3.80 | 1.53 | −3.47 |
| 3.90 | −0.02 | −2.76 |
| 4.00 | −1.02 | −1.51 |
| 4.10 | −1.64 | −0.96 |
| 4.20 | −1.42 | −0.97 |
| 4.30 | −0.29 | −1.11 |
| 4.40 | 0.91 | −1.05 |
| 4.50 | 0.97 | −0.68 |
| 4.60 | 0.17 | −0.31 |
| 4.70 | −0.26 | 0.09 |
| 4.80 | −0.29 | 0.99 |
| 4.90 | 0.15 | 2.59 |
| 5.00 | 1.16 | 4.28 |
| 5.10 | 1.14 | 4.98 |
| 5.20 | 1.38 | 4.75 |
| 5.30 | 2.25 | 4.10 |
| 5.40 | 1.71 | 2.47 |
| 5.50 | 0.45 | −0.36 |
| 5.60 | −0.30 | −2.81 |
| 5.70 | −0.91 | −3.62 |
| 5.80 | −1.56 | −3.59 |
| 5.90 | −1.91 | −3.18 |
| 6.00 | −1.71 | −2.43 |
| 6.10 | −0.86 | −1.48 |
| 6.20 | 0.21 | −0.60 |
| 6.30 | 0.36 | −0.28 |
| 6.40 | −0.40 | −0.64 |
| 6.50 | −0.87 | −1.01 |
| 6.60 | −0.96 | −0.80 |
| 6.70 | −1.37 | −0.30 |
| 6.80 | −1.44 | 0.11 |
| 6.90 | −0.64 | 0.53 |
| 7.00 | 0.26 | 1.07 |
| 7.10 | 0.42 | 1.81 |
| 7.20 | 0.90 | 2.98 |
| 7.30 | 1.45 | 3.62 |
| 7.40 | 0.21 | 2.63 |
| 7.50 | −0.75 | 1.48 |
| 7.60 | −0.72 | 0.70 |
| 7.70 | −0.27 | −0.07 |
| 7.80 | 0.54 | −0.41 |
| 7.90 | 1.87 | −0.51 |
| 8.00 | 2.23 | −1.00 |

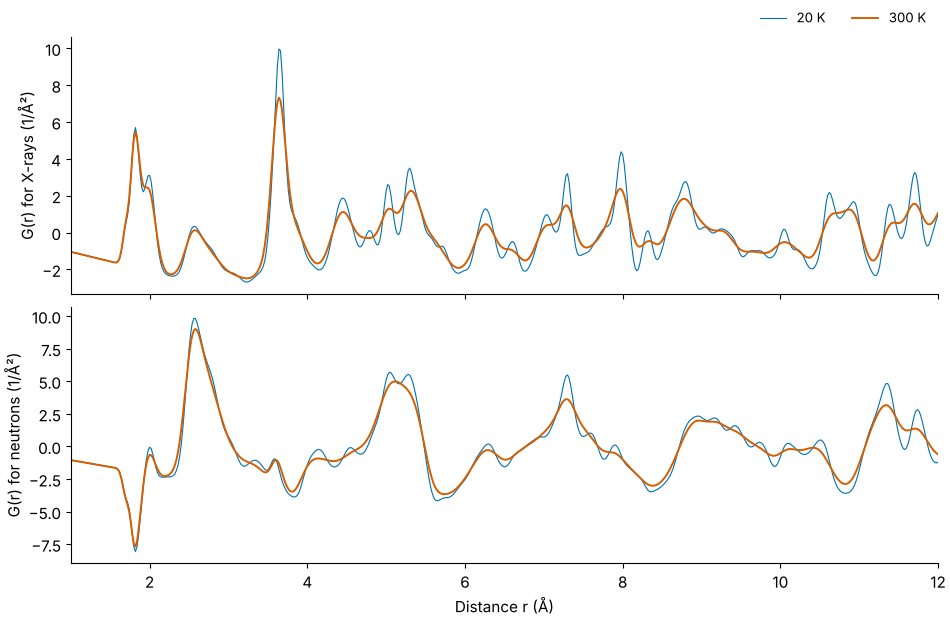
The reduced pair distribution function of S61 at 20 and 300 K, weighted for X-rays and for neutrons. The peaks' widths come from harmonic vibration alone, with no instrument's blur.

#### Kinetic energies and isotopes

An atom's kinetic energy K is half of its share of every mode's energy, and its mean force constant is its mass times its mean square angular frequency. K exceeds the classical 3kT/2 by an amount that, when hot, goes as the force constant over the mass, so among one element's sites the stiffest draws the heavy isotopes most. Modes too soft to count elsewhere are given their classical energy here. For a nominal isotope one unit heavier than the element's mean mass m, whether or not it has one, ln β = (K/kT − 3/2)/(m + 1), to first order in the mass. For the first site below at 300 K that is (47.880/25.852 − 1.5)/(19.00 + 1) = 17.61×10⁻³. Between two phases at equilibrium the difference of their 1000 ln β is the vibrational part of the fractionation, per thousand. In the heaviest elements the nucleus's size matters more.

| Element | Atoms | Nearest neighbour (Å) | K at 20 K (meV) | K at 300 K | K at 600 K | Force constant (N/m) | 1000 ln β at 300 K | At 600 K |
| --- | --- | --- | --- | --- | --- | --- | --- | --- |
| F | 1 | 1.802 | 30.135 | 47.880 | 82.401 | 149 | 17.61 | 4.69 |
| F | 1 | 1.809 | 29.829 | 47.823 | 82.376 | 149 | 17.49 | 4.66 |
| F | 1 | 1.802 | 30.083 | 48.025 | 82.496 | 153 | 17.89 | 4.78 |
| F | 1 | 1.797 | 30.180 | 48.011 | 82.485 | 152 | 17.86 | 4.77 |
| F | 1 | 1.842 | 31.743 | 48.817 | 82.917 | 165 | 19.42 | 5.18 |
| F | 1 | 1.818 | 27.878 | 46.868 | 81.861 | 133 | 15.65 | 4.16 |
| F | 1 | 1.784 | 30.644 | 48.386 | 82.707 | 159 | 18.58 | 4.98 |
| F | 1 | 1.697 | 31.553 | 50.094 | 83.838 | 197 | 21.89 | 6.08 |
| F | 1 | 1.853 | 32.276 | 48.876 | 82.933 | 166 | 19.53 | 5.20 |
| F | 1 | 1.846 | 29.076 | 47.342 | 82.111 | 140 | 16.56 | 4.41 |
| F | 1 | 1.845 | 29.070 | 47.349 | 82.116 | 141 | 16.58 | 4.41 |
| F | 1 | 1.822 | 32.323 | 49.189 | 83.133 | 172 | 20.14 | 5.39 |
| F | 1 | 1.705 | 31.851 | 50.140 | 83.852 | 198 | 21.98 | 6.09 |
| F | 1 | 1.847 | 28.979 | 47.268 | 82.067 | 139 | 16.42 | 4.36 |
| F | 1 | 1.807 | 30.157 | 47.929 | 82.429 | 150 | 17.70 | 4.71 |
| F | 1 | 1.804 | 30.477 | 48.170 | 82.574 | 155 | 18.17 | 4.85 |
| F | 1 | 1.800 | 30.590 | 48.139 | 82.550 | 154 | 18.11 | 4.83 |
| F | 1 | 1.873 | 28.678 | 46.869 | 81.810 | 131 | 15.65 | 4.11 |
| F | 1 | 1.852 | 30.750 | 47.811 | 82.318 | 146 | 17.47 | 4.61 |
| F | 1 | 1.794 | 30.508 | 48.238 | 82.615 | 156 | 18.30 | 4.89 |
| F | 1 | 1.807 | 27.755 | 46.840 | 81.852 | 133 | 15.59 | 4.15 |
| F | 1 | 1.697 | 33.455 | 50.952 | 84.319 | 213 | 23.55 | 6.54 |
| F | 1 | 1.694 | 33.623 | 50.951 | 84.315 | 212 | 23.55 | 6.54 |
| F | 1 | 1.806 | 30.357 | 48.060 | 82.501 | 153 | 17.95 | 4.78 |
| F | 1 | 1.798 | 30.886 | 48.312 | 82.648 | 157 | 18.44 | 4.92 |
| F | 1 | 1.848 | 28.826 | 47.186 | 82.022 | 138 | 16.26 | 4.32 |
| Mn | 1 | 1.794 | 36.263 | 51.860 | 84.646 | 637 | 9.05 | 2.45 |
| Mn | 1 | 1.697 | 35.289 | 51.680 | 84.649 | 641 | 8.92 | 2.45 |
| Mn | 1 | 1.694 | 35.000 | 51.640 | 84.639 | 641 | 8.89 | 2.45 |
| Mn | 1 | 1.845 | 29.013 | 47.520 | 82.217 | 416 | 6.05 | 1.61 |
| Mn | 1 | 1.784 | 36.280 | 51.838 | 84.635 | 636 | 9.03 | 2.45 |
| Co | 1 | 1.995 | 19.970 | 42.752 | 79.597 | 193 | 2.56 | 0.66 |
| Co | 1 | 1.807 | 25.277 | 45.416 | 81.047 | 332 | 4.28 | 1.13 |
| Co | 1 | 1.990 | 19.986 | 42.762 | 79.603 | 193 | 2.57 | 0.66 |

### Limits

The motion is harmonic, so the peaks are symmetric. These values have no error bar of their own. The potential has no spins, so magnetic order, its heat capacity and its coupling to the lattice are left out. No separate long-range electric term is added to the phonons, so the splitting of longitudinal from transverse optical modes is missing at Γ and rough near it.
